# Simulated properties of Ce2Zn3Te4F6, polymorph S3

The nominal charges in Ce2Zn3Te4F6 are Ce +4, Zn +2, Te -2 and F -1. A structure search gave the polymorphs and their orderings their names. “The learned potential” is the interatomic potential of that search. Our DFT code, like VASP, is a plane-wave DFT code. r²SCAN+EpsX is a hybrid whose share of exact exchange is set by the crystal's calculated ε∞. These logs supplement a report on the compound, whose other calculations supply the inputs that aren't derived here.

S3, an ordered state, as partly relaxed in r²SCAN+rVV10 with no U, in fractional coordinates:
P1; a 7.306, b 13.154, c 14.730, α 66.5, β 89.8, γ 89.8
Ce 0.085 0.986 0.319
Ce 0.589 0.983 0.195
Ce 0.589 0.005 0.940
Ce 0.085 0.018 0.560
Ce 0.088 0.018 0.807
Ce 0.586 0.045 0.673
Ce 0.586 0.989 0.443
Ce 0.090 0.980 0.067
Zn 0.988 0.686 0.286
Zn 0.969 0.706 0.563
Zn 0.481 0.616 0.184
Zn 0.510 0.604 0.476
Zn 0.021 0.428 0.249
Zn 0.483 0.310 0.431
Zn 0.979 0.418 0.794
Zn 0.895 0.464 0.990
Zn 0.619 0.623 0.778
Zn 0.402 0.467 0.975
Zn 0.014 0.405 0.539
Zn 0.484 0.320 0.720
Te 0.148 0.271 0.203
Te 0.642 0.396 0.544
Te 0.638 0.347 0.103
Te 0.633 0.397 0.840
Te 0.138 0.611 0.733
Te 0.645 0.722 0.012
Te 0.632 0.705 0.295
Te 0.140 0.610 0.462
Te 0.131 0.294 0.720
Te 0.148 0.318 0.996
Te 0.131 0.299 0.431
Te 0.650 0.417 0.259
Te 0.128 0.628 0.152
Te 0.618 0.713 0.582
Te 0.388 0.681 0.892
Te 0.911 0.667 0.865
F 0.408 0.957 0.822
F 0.587 0.101 0.278
F 0.902 0.076 0.919
F 0.897 0.065 0.412
F 0.273 0.058 0.414
F 0.273 0.045 0.171
F 0.403 0.950 0.593
F 0.905 0.052 0.169
F 0.778 0.918 0.087
F 0.073 0.853 0.240
F 0.273 0.102 0.651
F 0.402 0.915 0.089
F 0.779 0.913 0.350
F 0.276 0.074 0.921
F 0.068 0.867 0.499
F 0.585 0.110 0.032
F 0.575 0.156 0.771
F 0.900 0.104 0.649
F 0.088 0.884 0.966
F 0.772 0.961 0.818
F 0.769 0.952 0.594
F 0.092 0.903 0.723
F 0.394 0.911 0.350
F 0.575 0.149 0.494
Ce has 8 or 9 Te/F at 2.28–3.48 Å; Zn has 3 or 4 Te/F at 2.06–3.00 Å; Te–Te contacts of 2.78–3.18 Å.
By those neighbours, the Ce polyhedra share edges and faces with one another and form sheets; the Zn polyhedra share corners and edges with one another and form chains. All the bonds between cations and anions together form a three-dimensional network.

A calculation below may use another cell or other axes, or relax the structure again.

## Magnetism of Ce2Zn3Te4F6, polymorph S3

These runs look for the magnetic ground state. They fix a Hubbard U, try several fillings of the open shells, and go on to compare spin orders where there are any to compare.

Starting structure, polymorph S3, from a relaxation in r²SCAN+rVV10 that didn't meet its tolerances
atoms  volume (Å³ an atom)
60     21.644

Our DFT code, linear response in r²SCAN+U, polymorph S3, in a first state, with U in = Ce 4.0 eV, cell repeated 1×1×1
Crystal: 60 atoms, lattice volume = 1298.613 Å³
Ce (atom 52 and its equivalents): n₀ = 1.1258, χ₀ = -0.0267 eV⁻¹, χ = -0.0244 eV⁻¹, U = 3.497 eV
Ce (atom 53 and its equivalents): n₀ = 1.1297, χ₀ = -0.0276 eV⁻¹, χ = -0.0251 eV⁻¹, U = 3.567 eV
Ce (atom 54 and its equivalents): n₀ = 1.1287, χ₀ = -0.0275 eV⁻¹, χ = -0.0250 eV⁻¹, U = 3.572 eV
Ce (atom 55 and its equivalents): n₀ = 1.1312, χ₀ = -0.0276 eV⁻¹, χ = -0.0251 eV⁻¹, U = 3.582 eV
Ce (atom 56 and its equivalents): n₀ = 1.1324, χ₀ = -0.0280 eV⁻¹, χ = -0.0254 eV⁻¹, U = 3.593 eV
Ce (atom 57 and its equivalents): n₀ = 1.1328, χ₀ = -0.0272 eV⁻¹, χ = -0.0247 eV⁻¹, U = 3.604 eV
Ce (atom 58 and its equivalents): n₀ = 1.1290, χ₀ = -0.0276 eV⁻¹, χ = -0.0251 eV⁻¹, U = 3.603 eV
Ce (atom 59 and its equivalents): n₀ = 1.1343, χ₀ = -0.0276 eV⁻¹, χ = -0.0251 eV⁻¹, U = 3.636 eV

Our DFT code, linear response in r²SCAN+U, polymorph S3, in the lowest state of the search below, with U in = Ce 3.58 eV, cell repeated 1×1×1
Crystal: 60 atoms, lattice volume = 1298.613 Å³
Ce (atom 52 and its equivalents): n₀ = 1.1308, χ₀ = -0.0285 eV⁻¹, χ = -0.0258 eV⁻¹, U = 3.598 eV
Ce (atom 53 and its equivalents): n₀ = 1.1347, χ₀ = -0.0294 eV⁻¹, χ = -0.0265 eV⁻¹, U = 3.655 eV
Ce (atom 54 and its equivalents): n₀ = 1.1341, χ₀ = -0.0294 eV⁻¹, χ = -0.0266 eV⁻¹, U = 3.674 eV
Ce (atom 55 and its equivalents): n₀ = 1.1357, χ₀ = -0.0292 eV⁻¹, χ = -0.0264 eV⁻¹, U = 3.672 eV
Ce (atom 56 and its equivalents): n₀ = 1.1378, χ₀ = -0.0299 eV⁻¹, χ = -0.0269 eV⁻¹, U = 3.695 eV
Ce (atom 57 and its equivalents): n₀ = 1.1380, χ₀ = -0.0288 eV⁻¹, χ = -0.0261 eV⁻¹, U = 3.691 eV
Ce (atom 58 and its equivalents): n₀ = 1.1346, χ₀ = -0.0295 eV⁻¹, χ = -0.0266 eV⁻¹, U = 3.695 eV
Ce (atom 59 and its equivalents): n₀ = 1.1396, χ₀ = -0.0293 eV⁻¹, χ = -0.0264 eV⁻¹, U = 3.721 eV

U by element, polymorph S3. The U used comes from the state before the last search, as the mean over that element's sites, and the last column is how far it moves when recalculated in that search's lowest state
element  U used (eV)  from             change (eV)
Ce       3.58         linear response  0.1

The primitive cell to which the supercells and wavevectors below refer, and its spins, polymorph S3
a =   7.3306  -0.0134   0.0106  (Å; length 7.331)
b =   0.0720  13.2345  -0.0531  (Å; length 13.235)
c =   0.0940   5.9300  13.5455  (Å; length 14.787)
element  fractional position   moment (μB)
Ce       0.0846 0.9856 0.3183  +0.95
Ce       0.5867 0.9797 0.1963  +0.94
Ce       0.5872 0.0035 0.9401  +0.94
Ce       0.0857 0.0196 0.5589  +0.94
Ce       0.0875 0.0214 0.8064  +0.94
Ce       0.5868 0.0482 0.6718  +0.95
Ce       0.5860 0.9902 0.4422  +0.94
Ce       0.0870 0.9754 0.0682  +0.94

Collinear spin orders in r²SCAN+U, polymorph S3: the lowest 14 of 31, each against parallel spins in its own supercell (rows of the matrix on the primitive cell)
supercell    spins             above parallel (meV a primitive cell)  gap (eV)
200/010/001  dduudduuuudduudd  -1.845                                 0.78
100/010/001  uudduudd          -1.649                                 0.78
200/010/001  ududududdduudduu  -1.626                                 0.78
100/010/001  udududud          -1.620                                 0.78
100/010/002  uddduduuuuuududd  -1.351                                 0.79
100/010/002  uddduuddduuuuduu  -1.234                                 0.79
100/010/002  ddduduuduuududdu  -1.182                                 0.79
100/010/002  dddududuuuudddud  -1.163                                 0.79
100/010/001  ududdduu          -1.125                                 0.78
100/010/001  udduddud          -1.007                                 0.78
100/010/001  ududdudd          -0.994                                 0.78
110/020/001  dduudduuuudduudd  -0.976                                 0.78
100/010/001  uddddudu          -0.966                                 0.78
110/020/001  udduudduduudduud  -0.963                                 0.78

The order that is called the lowest from here on, polymorph S3
dduudduuuudduudd in 200/010/001

Our DFT code, the lowest of the runs with spin–orbit coupling, polymorph S3. Fully relativistic potentials give this energy a zero of its own.
r²SCAN+U gives a shell that isn't half full too little orbital moment, in an f shell by several times, so its orbital and total moments here are unreliable
Magnetization: |M| = 0.0000 μB,  M = (-0.0000, -0.0000, +0.0000) μB
E sigma→0 (E₀):  -447450.391290 eV
E sigma→0 (E₀):  -447450.391300 eV
--- Hubbard shell moments (per corrected site; Tr N in electrons; μ in μ_B) ---
  shell 0 (Ce): Tr N=1.1279  μ_S=(-0.9896, +0.0000, +0.0001)  μ_L=(+0.2013, -0.0026, -0.0060)  μ=(-0.7882, -0.0026, -0.0059)
  shell 1 (Ce): Tr N=1.1317  μ_S=(-0.9902, +0.0000, +0.0000)  μ_L=(+0.1928, -0.0000, +0.0001)  μ=(-0.7975, -0.0000, +0.0001)
  shell 2 (Ce): Tr N=1.1311  μ_S=(+0.9902, -0.0001, +0.0001)  μ_L=(-0.1978, +0.0032, -0.0032)  μ=(+0.7924, +0.0031, -0.0031)
  shell 3 (Ce): Tr N=1.1329  μ_S=(+0.9901, +0.0001, -0.0000)  μ_L=(-0.1963, -0.0043, -0.0001)  μ=(+0.7938, -0.0042, -0.0001)
  shell 4 (Ce): Tr N=1.1343  μ_S=(-0.9903, -0.0000, +0.0000)  μ_L=(+0.1921, -0.0003, -0.0002)  μ=(-0.7982, -0.0003, -0.0002)
  (the other shells' lines are left out)

Our DFT code, high-frequency dielectric tensor by linear response in HSE06, polymorph S3, and the hybrid's share of exact exchange
  5.391   -0.060   -0.133
 -0.060    4.271    0.977
 -0.134    0.977    6.004
3 / trace = 3 / 15.666 = 0.191
Our DFT code warned that the k-mesh looks too coarse for this response.

### Limits

An order is the lowest only among the collinear ones that were tried, and on the one state of the open shells that they started from. Any temperature is for classical spins with fitted couplings. For an open f shell that isn't half filled, those leave out the shell's large anisotropy, and the temperature is no prediction.

## Charges and bonding of Ce2Zn3Te4F6 in polymorph S3

It is one ordered structure, in space group P1.

Bader's analysis divides space at the surfaces across which the electron density has no gradient, so that each nucleus has a basin. The basins were found in the density of all electrons, rebuilt from the projector-augmented waves, with the weights of Yu and Trinkle in critic2. The smooth valence density was then added up in them, since a grid can't resolve the cusps at the nuclei.

The cell has 60 atoms, and these vectors in Å, which fix the axes x, y and z and all fractional coordinates: a₁ = (7.3064, -0.0155, 0.0003); a₂ = (0.0679, 13.1538, -0.0404); a₃ = (0.0729, 5.9067, 13.4938). The density is that of r²SCAN+rVV10 in VASP at 600 eV, on a 3×2×2 mesh of k-points, and is tabulated on a grid of 128×240×250 points. A Hubbard U − J of 5.2 eV on the f shell of Ce is added, as calculated in VASP for this composition, from linear response, and the structure is kept as it was relaxed, without a U and with the relaxation's own spins. The spins are in the lowest collinear order that was found for a cell of 60 atoms, with opposed sublattices.

```
       N       E                     dE             d eps       ncg     rms          rms(c)
DAV:   1    -0.961863732113E+03   -0.96186E+03   -0.11130E-02 15525   0.668E-01    0.584E-02
DAV:   2    -0.961863868013E+03   -0.13590E-03   -0.12934E-03 12150   0.166E-01    0.595E-02
DAV:   3    -0.961863896277E+03   -0.28264E-04   -0.24092E-04 11220   0.480E-02    0.595E-02
DAV:   4    -0.961863900892E+03   -0.46143E-05   -0.25478E-05  9510   0.300E-02    0.592E-02
DAV:   5    -0.961863922866E+03   -0.21975E-04   -0.11864E-05  8970   0.583E-02
   1 F= -.96186392E+03 E0= -.96186392E+03  d E =-.138225E-32  mag=    -0.0000
```

This is critic2's table, with the atoms in order of atomic number. Volumes are in bohr³, each of 0.14818 Å³. The last column has the valence electrons in each basin, and the columns cp, ncp and mult, which label the sites, aren't used. Nor are Pop and Lap, the sums of the whole density and its Laplacian, which the cusps spoil.

```
* Integrated atomic properties
# Integrable properties 1 to 4
# Id   cp   ncp   Name  Z   mult     Volume            Pop             Lap          electrons
  1    1    1      F    9   --   9.23114473E+01  9.79224745E+00 -2.43505852E-01  7.81105756E+00
  2    2    2      F    9   --   1.05856742E+02  9.77594523E+00  3.10895630E+00  7.79093900E+00
  3    3    3      F    9   --   1.02312692E+02  9.79289824E+00 -4.10571693E-01  7.81133656E+00
  4    4    4      F    9   --   9.64374078E+01  9.80499866E+00 -1.11151151E-01  7.81035176E+00
  5    5    5      F    9   --   8.73838789E+01  9.81084552E+00 -1.04505226E-01  7.81191705E+00
  6    6    6      F    9   --   9.00421308E+01  9.82550399E+00 -1.99922910E+00  7.81120396E+00
  7    7    7      F    9   --   9.99598555E+01  9.79327146E+00 -3.59303260E-01  7.80952333E+00
  8    8    8      F    9   --   9.69324314E+01  9.80563398E+00 -2.06444727E-01  7.81069477E+00
  9    9    9      F    9   --   8.91841624E+01  9.79104057E+00  2.76266334E-02  7.81503890E+00
  10   10   10     F    9   --   9.84547548E+01  9.80172172E+00 -1.14683255E+00  7.81405582E+00
  11   11   11     F    9   --   8.88090676E+01  9.82303926E+00  9.68907970E-02  7.81899489E+00
  12   12   12     F    9   --   9.57471015E+01  9.78165414E+00  1.63550364E-01  7.81478182E+00
  13   13   13     F    9   --   8.96359257E+01  9.79428437E+00 -1.65566839E-02  7.81632215E+00
  14   14   14     F    9   --   9.50262496E+01  9.78735732E+00 -2.22104070E-01  7.81248632E+00
  15   15   15     F    9   --   1.02578141E+02  9.83309736E+00 -1.43933736E-01  7.81096206E+00
  16   16   16     F    9   --   1.12759658E+02  9.79676669E+00  2.09061887E+00  7.78934554E+00
  17   17   17     F    9   --   1.01066307E+02  9.78221580E+00  2.85420725E+00  7.81429699E+00
  18   18   18     F    9   --   9.66124577E+01  9.81204378E+00  4.83711083E-01  7.81757212E+00
  19   19   19     F    9   --   1.06619174E+02  9.77125330E+00  2.30764221E+00  7.79314851E+00
  20   20   20     F    9   --   9.32749804E+01  9.78610066E+00  4.50087915E-01  7.80926031E+00
  21   21   21     F    9   --   9.62300121E+01  9.77072175E+00 -5.28162986E-01  7.80988996E+00
  22   22   22     F    9   --   1.03417968E+02  9.78630789E+00  2.01344700E+00  7.78759624E+00
  23   23   23     F    9   --   9.84071704E+01  9.77845445E+00 -7.68822811E-02  7.81566515E+00
  24   24   24     F    9   --   1.01879501E+02  9.77277599E+00  2.38966312E+00  7.80897358E+00
  25   25   25     Zn   30  --   1.09694812E+02  2.80704700E+01  4.23886790E-02  1.12830330E+01
  26   26   26     Zn   30  --   1.08737090E+02  2.96688220E+01 -4.57229952E-01  1.12701326E+01
  27   27   27     Zn   30  --   1.15187204E+02  2.91153384E+01  2.23795916E-01  1.14344839E+01
  28   28   28     Zn   30  --   1.15346476E+02  3.18129911E+01 -7.34662432E-01  1.13953988E+01
  29   29   29     Zn   30  --   1.12997572E+02  2.91525439E+01 -1.44666297E+00  1.14496696E+01
  30   30   30     Zn   30  --   1.10657508E+02  2.94798036E+01 -4.55770683E-01  1.12526780E+01
  31   31   31     Zn   30  --   1.15182599E+02  2.84648667E+01  6.12478244E-01  1.14586403E+01
  32   32   32     Zn   30  --   1.13857782E+02  2.82361759E+01 -5.35953602E-01  1.14672586E+01
  33   33   33     Zn   30  --   1.09744469E+02  2.85855854E+01  5.06861435E-02  1.14234049E+01
  34   34   34     Zn   30  --   1.12748952E+02  2.84878269E+01 -7.00700508E-02  1.14533675E+01
  35   35   35     Zn   30  --   1.13733277E+02  2.91779408E+01 -6.65153649E-01  1.14031665E+01
  36   36   36     Zn   30  --   1.11622970E+02  3.39430871E+01 -5.92900040E-01  1.12556392E+01
  37   37   37     Te   52  --   2.61894060E+02  5.88157763E+01  6.81342338E+00  6.30233973E+00
  38   38   38     Te   52  --   2.72335264E+02  5.27957276E+01  3.97608345E-01  6.62196463E+00
  39   39   39     Te   52  --   2.38441370E+02  5.08331360E+01  4.85347420E+00  6.10198662E+00
  40   40   40     Te   52  --   2.68998286E+02  5.17991047E+01 -1.53706448E+00  6.61365971E+00
  41   41   41     Te   52  --   2.51646323E+02  5.07428481E+01 -2.87608224E-01  6.38029299E+00
  42   42   42     Te   52  --   2.50818641E+02  5.08581625E+01  6.92007975E-01  6.32844198E+00
  43   43   43     Te   52  --   2.63064841E+02  5.81190504E+01 -2.20471094E+00  6.62193317E+00
  44   44   44     Te   52  --   2.69733852E+02  5.10660630E+01  7.25663902E-01  6.59789897E+00
  45   45   45     Te   52  --   2.62387353E+02  5.14472322E+01  1.44087606E+00  6.57499175E+00
  46   46   46     Te   52  --   2.63923452E+02  5.15461628E+01  9.10159349E-01  6.35833352E+00
  47   47   47     Te   52  --   2.65176322E+02  5.14147452E+01 -3.76040137E+00  6.60264469E+00
  48   48   48     Te   52  --   2.54083852E+02  6.24041438E+01  1.33507448E-01  6.32500695E+00
  49   49   49     Te   52  --   2.79644598E+02  5.10962702E+01  1.62763372E+00  6.53421373E+00
  50   50   50     Te   52  --   2.75429909E+02  5.14164898E+01  9.73891824E-01  6.62173030E+00
  51   51   51     Te   52  --   2.41071916E+02  5.06254327E+01 -1.07514632E+00  6.17320393E+00
  52   52   52     Te   52  --   2.29138356E+02  5.04278544E+01 -5.42811319E-01  6.11223147E+00
  53   53   53     Ce   58  --   1.15628769E+02  5.40982786E+01 -4.30291421E-01  9.64661031E+00
  54   54   54     Ce   58  --   1.15002475E+02  5.41955670E+01 -5.33392556E+00  9.66306493E+00
  55   55   55     Ce   58  --   1.15371422E+02  5.42055098E+01 -2.03666966E+00  9.65582072E+00
  56   56   56     Ce   58  --   1.14401566E+02  5.98897222E+01  8.76359949E-01  9.65501177E+00
  57   57   57     Ce   58  --   1.13991814E+02  5.41421739E+01 -1.33641613E+00  9.66462096E+00
  58   58   58     Ce   58  --   1.18509686E+02  5.60189224E+01 -3.02979883E+00  9.60892375E+00
  59   59   59     Ce   58  --   1.14940904E+02  5.47177070E+01 -1.11552539E+00  9.65862457E+00
  60   60   60     Ce   58  --   1.17386522E+02  5.39374159E+01 -3.14240036E+00  9.61416390E+00
------------------------------------------------------------------------------------------------
  Sum                            8.76347148E+03  1.87587913E+03 -1.34309897E-10  5.04000002E+02
```

critic2 took 26.7 s, reading the grids included, with 16 threads (AMD EPYC).

The basins hold 504.000 of the cell's 504 valence electrons, and fill 1298.61 of its 1298.61 Å³. An atom's charge is the valence count that the calculation gives it, less the electrons N in its basin. Its radius is that of a sphere of the basin's volume.

The moments are sums of VASP's spin density in soft-edged spheres round the atoms, as large as can be without overlapping (radii Ce 1.03 Å). They miss the spin between the spheres, so they can lie below VASP's projected moments.

| Site | Atoms | Fractional position | Valence | N | Charge (e) | Volume (Å³) | Radius (Å) | Moment in a sphere (μB) |
| --- | --- | --- | --- | --- | --- | --- | --- | --- |
| Ce1 | 1 | 0.085 0.986 0.319 | 12 | 9.647 | +2.353 | 17.13 | 1.60 | +0.94 |
| Ce2 | 1 | 0.589 0.984 0.195 | 12 | 9.663 | +2.337 | 17.04 | 1.60 | +0.94 |
| Ce3 | 1 | 0.589 0.005 0.940 | 12 | 9.656 | +2.344 | 17.10 | 1.60 | -0.94 |
| Ce4 | 1 | 0.085 0.018 0.560 | 12 | 9.655 | +2.345 | 16.95 | 1.59 | -0.94 |
| Ce5 | 1 | 0.088 0.018 0.807 | 12 | 9.665 | +2.335 | 16.89 | 1.59 | +0.94 |
| Ce6 | 1 | 0.586 0.045 0.673 | 12 | 9.609 | +2.391 | 17.56 | 1.61 | +0.94 |
| Ce7 | 1 | 0.586 0.989 0.443 | 12 | 9.659 | +2.341 | 17.03 | 1.60 | -0.94 |
| Ce8 | 1 | 0.090 0.980 0.067 | 12 | 9.614 | +2.386 | 17.39 | 1.61 | -0.94 |
| Zn1 | 1 | 0.988 0.686 0.286 | 12 | 11.283 | +0.717 | 16.26 | 1.57 | 0.00 |
| Zn2 | 1 | 0.969 0.706 0.563 | 12 | 11.270 | +0.730 | 16.11 | 1.57 | 0.00 |
| Zn3 | 1 | 0.481 0.616 0.184 | 12 | 11.434 | +0.566 | 17.07 | 1.60 | 0.00 |
| Zn4 | 1 | 0.510 0.604 0.476 | 12 | 11.395 | +0.605 | 17.09 | 1.60 | 0.00 |
| Zn5 | 1 | 0.021 0.428 0.249 | 12 | 11.450 | +0.550 | 16.74 | 1.59 | 0.00 |
| Zn6 | 1 | 0.483 0.310 0.431 | 12 | 11.253 | +0.747 | 16.40 | 1.58 | 0.00 |
| Zn7 | 1 | 0.979 0.418 0.794 | 12 | 11.459 | +0.541 | 17.07 | 1.60 | 0.00 |
| Zn8 | 1 | 0.895 0.465 0.990 | 12 | 11.467 | +0.533 | 16.87 | 1.59 | 0.00 |
| Zn9 | 1 | 0.619 0.623 0.778 | 12 | 11.423 | +0.577 | 16.26 | 1.57 | 0.00 |
| Zn10 | 1 | 0.402 0.467 0.975 | 12 | 11.453 | +0.547 | 16.71 | 1.59 | 0.00 |
| Zn11 | 1 | 0.014 0.405 0.539 | 12 | 11.403 | +0.597 | 16.85 | 1.59 | 0.00 |
| Zn12 | 1 | 0.484 0.320 0.720 | 12 | 11.256 | +0.744 | 16.54 | 1.58 | 0.00 |
| Te1 | 1 | 0.148 0.271 0.203 | 6 | 6.302 | -0.302 | 38.81 | 2.10 | 0.00 |
| Te2 | 1 | 0.642 0.396 0.544 | 6 | 6.622 | -0.622 | 40.36 | 2.13 | 0.00 |
| Te3 | 1 | 0.638 0.347 0.103 | 6 | 6.102 | -0.102 | 35.33 | 2.04 | 0.00 |
| Te4 | 1 | 0.633 0.397 0.840 | 6 | 6.614 | -0.614 | 39.86 | 2.12 | 0.00 |
| Te5 | 1 | 0.138 0.611 0.733 | 6 | 6.380 | -0.380 | 37.29 | 2.07 | 0.00 |
| Te6 | 1 | 0.645 0.722 0.012 | 6 | 6.328 | -0.328 | 37.17 | 2.07 | 0.00 |
| Te7 | 1 | 0.632 0.705 0.295 | 6 | 6.622 | -0.622 | 38.98 | 2.10 | 0.00 |
| Te8 | 1 | 0.140 0.610 0.462 | 6 | 6.598 | -0.598 | 39.97 | 2.12 | 0.00 |
| Te9 | 1 | 0.131 0.294 0.720 | 6 | 6.575 | -0.575 | 38.88 | 2.10 | 0.00 |
| Te10 | 1 | 0.148 0.318 0.996 | 6 | 6.358 | -0.358 | 39.11 | 2.11 | 0.00 |
| Te11 | 1 | 0.131 0.299 0.431 | 6 | 6.603 | -0.603 | 39.30 | 2.11 | 0.00 |
| Te12 | 1 | 0.650 0.417 0.259 | 6 | 6.325 | -0.325 | 37.65 | 2.08 | 0.00 |
| Te13 | 1 | 0.128 0.628 0.152 | 6 | 6.534 | -0.534 | 41.44 | 2.15 | 0.00 |
| Te14 | 1 | 0.618 0.713 0.582 | 6 | 6.622 | -0.622 | 40.81 | 2.14 | 0.00 |
| Te15 | 1 | 0.388 0.681 0.892 | 6 | 6.173 | -0.173 | 35.72 | 2.04 | 0.00 |
| Te16 | 1 | 0.911 0.667 0.865 | 6 | 6.112 | -0.112 | 33.95 | 2.01 | 0.00 |
| F1 | 1 | 0.408 0.957 0.822 | 7 | 7.811 | -0.811 | 13.68 | 1.48 | 0.00 |
| F2 | 1 | 0.587 0.101 0.278 | 7 | 7.791 | -0.791 | 15.69 | 1.55 | 0.00 |
| F3 | 1 | 0.902 0.076 0.919 | 7 | 7.811 | -0.811 | 15.16 | 1.54 | 0.00 |
| F4 | 1 | 0.897 0.065 0.412 | 7 | 7.810 | -0.810 | 14.29 | 1.51 | 0.00 |
| F5 | 1 | 0.273 0.058 0.414 | 7 | 7.812 | -0.812 | 12.95 | 1.46 | 0.00 |
| F6 | 1 | 0.273 0.045 0.171 | 7 | 7.811 | -0.811 | 13.34 | 1.47 | 0.00 |
| F7 | 1 | 0.403 0.950 0.593 | 7 | 7.809 | -0.809 | 14.81 | 1.52 | 0.00 |
| F8 | 1 | 0.905 0.052 0.169 | 7 | 7.811 | -0.811 | 14.36 | 1.51 | 0.00 |
| F9 | 1 | 0.778 0.918 0.087 | 7 | 7.815 | -0.815 | 13.22 | 1.47 | 0.00 |
| F10 | 1 | 0.073 0.853 0.240 | 7 | 7.814 | -0.814 | 14.59 | 1.52 | 0.00 |
| F11 | 1 | 0.273 0.102 0.650 | 7 | 7.819 | -0.819 | 13.16 | 1.46 | 0.00 |
| F12 | 1 | 0.402 0.915 0.089 | 7 | 7.815 | -0.815 | 14.19 | 1.50 | 0.00 |
| F13 | 1 | 0.779 0.913 0.350 | 7 | 7.816 | -0.816 | 13.28 | 1.47 | 0.00 |
| F14 | 1 | 0.276 0.074 0.921 | 7 | 7.812 | -0.812 | 14.08 | 1.50 | 0.00 |
| F15 | 1 | 0.068 0.867 0.499 | 7 | 7.811 | -0.811 | 15.20 | 1.54 | 0.00 |
| F16 | 1 | 0.585 0.110 0.032 | 7 | 7.789 | -0.789 | 16.71 | 1.59 | 0.00 |
| F17 | 1 | 0.575 0.156 0.771 | 7 | 7.814 | -0.814 | 14.98 | 1.53 | 0.00 |
| F18 | 1 | 0.900 0.104 0.649 | 7 | 7.818 | -0.818 | 14.32 | 1.51 | 0.00 |
| F19 | 1 | 0.088 0.884 0.966 | 7 | 7.793 | -0.793 | 15.80 | 1.56 | 0.00 |
| F20 | 1 | 0.772 0.961 0.818 | 7 | 7.809 | -0.809 | 13.82 | 1.49 | 0.00 |
| F21 | 1 | 0.769 0.952 0.594 | 7 | 7.810 | -0.810 | 14.26 | 1.50 | 0.00 |
| F22 | 1 | 0.092 0.903 0.723 | 7 | 7.788 | -0.788 | 15.32 | 1.54 | 0.00 |
| F23 | 1 | 0.394 0.911 0.350 | 7 | 7.816 | -0.816 | 14.58 | 1.52 | 0.00 |
| F24 | 1 | 0.575 0.149 0.494 | 7 | 7.809 | -0.809 | 15.10 | 1.53 | 0.00 |

For an error bar the charges were found again in r²SCAN+U with lighter settings: 500 eV, a 2×1×1 mesh, a grid of 108×192×216 points and no rVV10.

```
* Integrated atomic properties
# Integrable properties 1 to 4
# Id   cp   ncp   Name  Z   mult     Volume            Pop             Lap          electrons
  1    1    1      F    9   --   9.24603985E+01  9.80140014E+00 -9.52251291E-02  7.81305856E+00
  2    2    2      F    9   --   1.05369886E+02  9.73152237E+00 -2.15310620E+00  7.79087313E+00
  3    3    3      F    9   --   1.02586112E+02  9.74445206E+00  3.51148516E-01  7.81263817E+00
  4    4    4      F    9   --   9.67591539E+01  9.80364840E+00 -9.33769613E-02  7.81171266E+00
  5    5    5      F    9   --   8.77145870E+01  9.75068215E+00  3.80199727E-01  7.81437472E+00
  6    6    6      F    9   --   9.02520957E+01  9.75762947E+00  2.02101059E+01  7.81262566E+00
  7    7    7      F    9   --   9.97300746E+01  9.75123569E+00 -3.72752232E-01  7.81007616E+00
  8    8    8      F    9   --   9.68275210E+01  9.78658916E+00 -1.16789051E-01  7.81168417E+00
  9    9    9      F    9   --   8.91724075E+01  9.90162910E+00 -8.30105195E-02  7.81579493E+00
  10   10   10     F    9   --   9.79505925E+01  9.85487382E+00  1.68149894E+00  7.81270080E+00
  11   11   11     F    9   --   8.88847919E+01  9.74460158E+00  2.18968058E-01  7.82084453E+00
  12   12   12     F    9   --   9.57969850E+01  9.76401589E+00 -8.86092916E-02  7.81610893E+00
  13   13   13     F    9   --   8.97679576E+01  9.80750390E+00 -1.04738201E-01  7.81773136E+00
  14   14   14     F    9   --   9.48751501E+01  9.95536231E+00 -3.02437626E-01  7.81281571E+00
  15   15   15     F    9   --   1.01929181E+02  9.75722726E+00 -7.95546912E-01  7.80972904E+00
  16   16   16     F    9   --   1.12403854E+02  9.88753307E+00 -3.41196140E+00  7.79045301E+00
  17   17   17     F    9   --   1.00717781E+02  9.82003547E+00 -1.72403062E+00  7.81379354E+00
  18   18   18     F    9   --   9.64862898E+01  9.84836422E+00 -3.20785819E-01  7.81889487E+00
  19   19   19     F    9   --   1.06408713E+02  9.71890194E+00  3.44885227E+00  7.79336917E+00
  20   20   20     F    9   --   9.31011348E+01  9.76361730E+00  4.28450491E-01  7.81025690E+00
  21   21   21     F    9   --   9.62019378E+01  9.83893563E+00 -7.32912017E-01  7.81118161E+00
  22   22   22     F    9   --   1.03120341E+02  9.78019459E+00  1.40026203E+00  7.78832351E+00
  23   23   23     F    9   --   9.85623664E+01  9.75010982E+00 -8.34879979E-02  7.81649740E+00
  24   24   24     F    9   --   1.01116217E+02  9.78481574E+00 -1.31037306E+00  7.80723565E+00
  25   25   25     Zn   30  --   1.10001106E+02  2.80789204E+01  6.59437219E-01  1.12853918E+01
  26   26   26     Zn   30  --   1.08834429E+02  2.78580277E+01 -1.46647098E+00  1.12713631E+01
  27   27   27     Zn   30  --   1.15242073E+02  3.15473683E+01 -7.34585734E-01  1.14353331E+01
  28   28   28     Zn   30  --   1.15284955E+02  3.68819364E+01 -3.23537182E+00  1.13955636E+01
  29   29   29     Zn   30  --   1.12512425E+02  2.93001656E+01 -2.07477849E+00  1.14456853E+01
  30   30   30     Zn   30  --   1.10900274E+02  2.82865161E+01 -2.60782104E+00  1.12560164E+01
  31   31   31     Zn   30  --   1.15280356E+02  2.84666348E+01 -2.41103577E+00  1.14629251E+01
  32   32   32     Zn   30  --   1.13630458E+02  2.91674781E+01 -9.76883023E-01  1.14622046E+01
  33   33   33     Zn   30  --   1.10070251E+02  2.91655042E+01 -4.10960431E-01  1.14199399E+01
  34   34   34     Zn   30  --   1.12357307E+02  2.79930992E+01 -5.07445230E-02  1.14483130E+01
  35   35   35     Zn   30  --   1.14031281E+02  2.81561742E+01  5.54833066E-02  1.14109760E+01
  36   36   36     Zn   30  --   1.12231593E+02  2.80215444E+01  7.23925128E-02  1.12631447E+01
  37   37   37     Te   52  --   2.62580912E+02  9.08269090E+01  1.49063088E+01  6.32287050E+00
  38   38   38     Te   52  --   2.71648253E+02  5.07458897E+01  1.12552080E+00  6.61036378E+00
  39   39   39     Te   52  --   2.39038008E+02  5.09798974E+01 -8.21781197E+00  6.11235794E+00
  40   40   40     Te   52  --   2.68160817E+02  5.04812720E+01  5.45146531E+00  6.59723379E+00
  41   41   41     Te   52  --   2.51943563E+02  5.08938146E+01 -1.95303569E+00  6.38331143E+00
  42   42   42     Te   52  --   2.50721502E+02  5.03479313E+01  1.20299112E+00  6.32958950E+00
  43   43   43     Te   52  --   2.62896976E+02  5.12210731E+01 -1.48916610E+00  6.61833055E+00
  44   44   44     Te   52  --   2.69554337E+02  5.53239848E+01 -1.26779921E+00  6.59587598E+00
  45   45   45     Te   52  --   2.61797361E+02  5.07592706E+01 -2.74750541E+00  6.56271708E+00
  46   46   46     Te   52  --   2.64374867E+02  5.76721614E+01 -1.05147610E+01  6.36302862E+00
  47   47   47     Te   52  --   2.64642204E+02  5.10147192E+01 -2.43412363E+01  6.58385497E+00
  48   48   48     Te   52  --   2.54544621E+02  6.92263640E+01  5.89583441E+00  6.32903854E+00
  49   49   49     Te   52  --   2.79770517E+02  5.10417503E+01 -8.61315737E-01  6.53669594E+00
  50   50   50     Te   52  --   2.75111854E+02  5.15321719E+01  5.35566153E+00  6.62098352E+00
  51   51   51     Te   52  --   2.40833481E+02  5.07427065E+01  8.59362666E-01  6.17540217E+00
  52   52   52     Te   52  --   2.29392920E+02  5.10636703E+01  1.72374953E+00  6.11918009E+00
  53   53   53     Ce   58  --   1.15921498E+02  5.46885542E+01 -2.09349294E+00  9.64466707E+00
  54   54   54     Ce   58  --   1.15316192E+02  5.41504494E+01  4.82339912E+00  9.66187036E+00
  55   55   55     Ce   58  --   1.15733349E+02  5.47831521E+01  3.25361251E+00  9.65469306E+00
  56   56   56     Ce   58  --   1.14536770E+02  5.44022482E+01  1.93192520E+00  9.65091887E+00
  57   57   57     Ce   58  --   1.14300736E+02  5.27165464E+01  4.25627673E-01  9.66273381E+00
  58   58   58     Ce   58  --   1.19026904E+02  5.30268903E+01  1.38010408E+00  9.60628764E+00
  59   59   59     Ce   58  --   1.15200284E+02  5.36179246E+01  1.02115521E+00  9.65596691E+00
  60   60   60     Ce   58  --   1.17851520E+02  5.35208715E+01  9.80402248E-01  9.61239769E+00
------------------------------------------------------------------------------------------------
  Sum                            8.76347148E+03  1.90280847E+03 -1.96663574E-10  5.04000001E+02
```

critic2 took 17.7 s, reading the grids included, with 16 threads (Intel(R) Xeon(R) Processor).

Then they were found with those settings in the hybrid HSE06, with no U.

```
       N       E                     dE             d eps       ncg     rms          rms(c)
DAV:   1    -0.362681865501E+03   -0.36268E+03   -0.96757E+00  4064   0.346E+01    0.907E+00
DAV:   2    -0.362940541780E+03   -0.25868E+00   -0.23917E+00  3568   0.621E+00    0.570E+00
DAV:   3    -0.362950162571E+03   -0.96208E-02   -0.26035E-01  4144   0.267E+00    0.431E+00
DAV:   4    -0.362951338178E+03   -0.11756E-02   -0.33197E-02  3920   0.111E+00    0.324E+00
DAV:   5    -0.362950500598E+03    0.83758E-03   -0.43569E-03  1888   0.417E-01    0.242E+00
DAV:   6    -0.362950144506E+03    0.35609E-03   -0.37552E-03  1936   0.210E-01    0.183E+00
DAV:   7    -0.362950291817E+03   -0.14731E-03   -0.26898E-03  1872   0.214E-01    0.138E+00
DAV:   8    -0.362950574759E+03   -0.28294E-03   -0.22478E-03  1872   0.212E-01    0.105E+00
DAV:   9    -0.362950939167E+03   -0.36441E-03   -0.20051E-03  1824   0.194E-01    0.800E-01
DAV:  10    -0.362951310594E+03   -0.37143E-03   -0.16774E-03  1792   0.188E-01    0.611E-01
DAV:  11    -0.362951688942E+03   -0.37835E-03   -0.16468E-03  1808   0.169E-01    0.468E-01
DAV:  12    -0.362952072606E+03   -0.38366E-03   -0.14399E-03  1792   0.156E-01    0.361E-01
DAV:  13    -0.362952444484E+03   -0.37188E-03   -0.12665E-03  1792   0.144E-01    0.281E-01
DAV:  14    -0.362952811471E+03   -0.36699E-03   -0.12191E-03  1808   0.128E-01
   1 F= -.36295281E+03 E0= -.36295281E+03  d E =-.992151E-18  mag=    -0.0000
```

```
* Integrated atomic properties
# Integrable properties 1 to 4
# Id   cp   ncp   Name  Z   mult     Volume            Pop             Lap          electrons
  1    1    1      F    9   --   9.26083278E+01  9.80740295E+00 -6.98464379E-02  7.81876231E+00
  2    2    2      F    9   --   1.05631416E+02  9.73821242E+00 -1.55820184E+00  7.79748025E+00
  3    3    3      F    9   --   1.02785715E+02  9.75060873E+00  3.16253806E-01  7.81857972E+00
  4    4    4      F    9   --   9.69177503E+01  9.80978043E+00 -1.17265088E-01  7.81759113E+00
  5    5    5      F    9   --   8.78189274E+01  9.75704671E+00  4.57863812E-01  7.82042461E+00
  6    6    6      F    9   --   9.03678981E+01  9.76377068E+00  1.87561429E+01  7.81850713E+00
  7    7    7      F    9   --   9.99273918E+01  9.75780992E+00 -3.79883161E-01  7.81631980E+00
  8    8    8      F    9   --   9.69831706E+01  9.79236093E+00 -1.01363988E-01  7.81730832E+00
  9    9    9      F    9   --   8.93206161E+01  9.90783022E+00 -1.11840429E-01  7.82179423E+00
  10   10   10     F    9   --   9.82557235E+01  9.86256731E+00  1.71004616E+00  7.82034904E+00
  11   11   11     F    9   --   8.90466220E+01  9.75128254E+00  1.88844684E-01  7.82717293E+00
  12   12   12     F    9   --   9.58934774E+01  9.76990515E+00 -1.48554082E-01  7.82176831E+00
  13   13   13     F    9   --   8.99253037E+01  9.81413574E+00 -7.21024244E-02  7.82409407E+00
  14   14   14     F    9   --   9.50472842E+01  9.96142568E+00 -3.06478944E-01  7.81868665E+00
  15   15   15     F    9   --   1.02303080E+02  9.76522259E+00 -5.77676520E-01  7.81765154E+00
  16   16   16     F    9   --   1.12650862E+02  9.89332679E+00 -4.28369500E+00  7.79628807E+00
  17   17   17     F    9   --   1.00996598E+02  9.82770492E+00 -1.27254151E+00  7.82137665E+00
  18   18   18     F    9   --   9.66134106E+01  9.85479866E+00 -2.94743404E-01  7.82504629E+00
  19   19   19     F    9   --   1.06621010E+02  9.72525017E+00  3.41365846E+00  7.79951849E+00
  20   20   20     F    9   --   9.32233920E+01  9.76984193E+00  3.66757235E-01  7.81611764E+00
  21   21   21     F    9   --   9.63901828E+01  9.84526845E+00 -5.83285341E-01  7.81719843E+00
  22   22   22     F    9   --   1.03315654E+02  9.78691437E+00  1.36359529E+00  7.79486956E+00
  23   23   23     F    9   --   9.87079413E+01  9.75656809E+00 -6.10898603E-02  7.82274285E+00
  24   24   24     F    9   --   1.01455684E+02  9.79262372E+00 -1.33541579E+00  7.81493345E+00
  25   25   25     Zn   30  --   1.08158138E+02  2.80429999E+01  7.15152425E-01  1.12498779E+01
  26   26   26     Zn   30  --   1.06899921E+02  2.78213055E+01 -1.56078091E+00  1.12351092E+01
  27   27   27     Zn   30  --   1.13454785E+02  3.15110180E+01 -7.66011756E-01  1.13998482E+01
  28   28   28     Zn   30  --   1.13655240E+02  3.68477319E+01 -3.61114785E+00  1.13620015E+01
  29   29   29     Zn   30  --   1.10951920E+02  2.92662115E+01 -2.66774638E+00  1.14120248E+01
  30   30   30     Zn   30  --   1.08899800E+02  2.82497002E+01 -2.43236227E+00  1.12197402E+01
  31   31   31     Zn   30  --   1.13549911E+02  2.84307439E+01 -1.98850848E+00  1.14273621E+01
  32   32   32     Zn   30  --   1.11423284E+02  2.91227955E+01 -7.65022614E-01  1.14182147E+01
  33   33   33     Zn   30  --   1.08394063E+02  2.91282568E+01 -3.92297027E-01  1.13831374E+01
  34   34   34     Zn   30  --   1.10298389E+02  2.79515606E+01 -2.07594415E-02  1.14072765E+01
  35   35   35     Zn   30  --   1.12484568E+02  2.81233859E+01 -9.69245282E-02  1.13786514E+01
  36   36   36     Zn   30  --   1.10287940E+02  2.79857722E+01  1.02627285E-01  1.12277711E+01
  37   37   37     Te   52  --   2.62677549E+02  9.08244352E+01  1.73176210E+01  6.32060819E+00
  38   38   38     Te   52  --   2.73585693E+02  5.07798221E+01  1.27070035E+00  6.64450431E+00
  39   39   39     Te   52  --   2.39817536E+02  5.09950903E+01 -7.73229882E+00  6.12751512E+00
  40   40   40     Te   52  --   2.70126157E+02  5.05182492E+01  5.51695788E+00  6.63432312E+00
  41   41   41     Te   52  --   2.53204112E+02  5.09228204E+01 -2.18857342E+00  6.41230969E+00
  42   42   42     Te   52  --   2.51456619E+02  5.03649482E+01  9.66592787E-01  6.34609963E+00
  43   43   43     Te   52  --   2.64457814E+02  5.12528097E+01 -1.69926248E+00  6.64981427E+00
  44   44   44     Te   52  --   2.71465408E+02  5.53586012E+01 -9.44367479E-01  6.63061188E+00
  45   45   45     Te   52  --   2.63388458E+02  5.07894346E+01 -2.53146929E+00  6.59292247E+00
  46   46   46     Te   52  --   2.65707016E+02  5.76998620E+01 -1.08749260E+01  6.39078516E+00
  47   47   47     Te   52  --   2.66401215E+02  5.10482373E+01 -2.46371413E+01  6.61726111E+00
  48   48   48     Te   52  --   2.55747098E+02  6.92493388E+01  6.19805712E+00  6.35201788E+00
  49   49   49     Te   52  --   2.82081193E+02  5.10800700E+01 -1.22028178E+00  6.57488061E+00
  50   50   50     Te   52  --   2.76811498E+02  5.15635217E+01  5.35559944E+00  6.65228859E+00
  51   51   51     Te   52  --   2.42046272E+02  5.07648394E+01  8.94536527E-01  6.19752559E+00
  52   52   52     Te   52  --   2.30013443E+02  5.10713891E+01  1.67346259E+00  6.12690693E+00
  53   53   53     Ce   58  --   1.15333394E+02  5.46719923E+01 -1.55790984E+00  9.62826304E+00
  54   54   54     Ce   58  --   1.14730145E+02  5.41347768E+01  4.45792813E+00  9.64620274E+00
  55   55   55     Ce   58  --   1.15156075E+02  5.47673026E+01  3.67843425E+00  9.63882491E+00
  56   56   56     Ce   58  --   1.13972071E+02  5.43870817E+01  1.69312808E+00  9.63562855E+00
  57   57   57     Ce   58  --   1.13751616E+02  5.27015078E+01  2.90760921E-01  9.64764920E+00
  58   58   58     Ce   58  --   1.18404216E+02  5.30108708E+01  9.16525697E-01  9.59020822E+00
  59   59   59     Ce   58  --   1.14646568E+02  5.36029671E+01  9.83441792E-01  9.64097561E+00
  60   60   60     Ce   58  --   1.17224919E+02  5.35047612E+01  3.57086863E-01  9.59627741E+00
------------------------------------------------------------------------------------------------
  Sum                            8.76347148E+03  1.90280787E+03 -8.31358871E-11  5.04000001E+02
```

The error bar is the root of the sum of the squares of the two changes in each element's mean. It covers the settings and the choice between these two functionals, and not the choice of how to divide space.

| Element | First run (e) | Lighter settings (e) | HSE06 (e) | ± |
| --- | --- | --- | --- | --- |
| Ce | +2.354 | +2.356 | +2.372 | 0.016 |
| Zn | +0.621 | +0.620 | +0.657 | 0.036 |
| Te | -0.429 | -0.429 | -0.454 | 0.026 |
| F | -0.809 | -0.810 | -0.816 | 0.006 |

Hirshfeld's rule divides space otherwise. It shares the density at each point among the atoms in proportion to their free, neutral densities, and usually gives smaller charges. Here it was applied to the smooth valence density of the first run.

```
* Integrated atomic properties
# Integrable properties 1 to 4
# Id   cp   ncp   Name  Z   mult     Volume            Pop             Lap          electrons
  1    1    1      F    9   --   5.88510427E+01  9.21464596E+00 -2.53042180E+00  7.23247226E+00
  2    2    2      F    9   --   6.68236779E+01  9.24749314E+00 -2.29710585E+00  7.26093872E+00
  3    3    3      F    9   --   6.32747069E+01  9.22141413E+00 -2.47599100E+00  7.23902756E+00
  4    4    4      F    9   --   6.11751202E+01  9.23176379E+00 -2.50368825E+00  7.23618021E+00
  5    5    5      F    9   --   5.73148188E+01  9.23074250E+00 -2.56310888E+00  7.23065254E+00
  6    6    6      F    9   --   5.80774338E+01  9.24584252E+00 -2.55508480E+00  7.23042831E+00
  7    7    7      F    9   --   6.19970099E+01  9.22410983E+00 -2.47902615E+00  7.23949149E+00
  8    8    8      F    9   --   6.10818039E+01  9.23077025E+00 -2.50723143E+00  7.23490544E+00
  9    9    9      F    9   --   5.82472816E+01  9.21199407E+00 -2.53817944E+00  7.23495884E+00
  10   10   10     F    9   --   6.07568946E+01  9.22018330E+00 -2.44718614E+00  7.23124792E+00
  11   11   11     F    9   --   5.82063347E+01  9.24550573E+00 -2.52547645E+00  7.24044136E+00
  12   12   12     F    9   --   6.08353149E+01  9.20609220E+00 -2.49798095E+00  7.23834620E+00
  13   13   13     F    9   --   5.87059020E+01  9.21711699E+00 -2.52108308E+00  7.23817398E+00
  14   14   14     F    9   --   6.06811910E+01  9.21353400E+00 -2.50072927E+00  7.23774103E+00
  15   15   15     F    9   --   6.20243291E+01  9.25156932E+00 -2.42428002E+00  7.22826436E+00
  16   16   16     F    9   --   7.03751649E+01  9.27482744E+00 -2.25037806E+00  7.26599398E+00
  17   17   17     F    9   --   6.15883130E+01  9.19952281E+00 -2.43141762E+00  7.23036021E+00
  18   18   18     F    9   --   6.12650355E+01  9.23938619E+00 -2.47886451E+00  7.24404598E+00
  19   19   19     F    9   --   6.75510645E+01  9.24096541E+00 -2.28647898E+00  7.26139167E+00
  20   20   20     F    9   --   5.90532093E+01  9.20847580E+00 -2.53900666E+00  7.23059038E+00
  21   21   21     F    9   --   6.01877142E+01  9.19599719E+00 -2.51462662E+00  7.23418122E+00
  22   22   22     F    9   --   6.59732166E+01  9.25929050E+00 -2.30220501E+00  7.25894046E+00
  23   23   23     F    9   --   6.20584267E+01  9.20642306E+00 -2.47001483E+00  7.24283325E+00
  24   24   24     F    9   --   6.17243101E+01  9.18892460E+00 -2.43378981E+00  7.22385343E+00
  25   25   25     Zn   30  --   1.40736684E+02  2.85510138E+01  3.09402587E-01  1.17313751E+01
  26   26   26     Zn   30  --   1.39730323E+02  3.01509819E+01  3.26540049E-01  1.17196718E+01
  27   27   27     Zn   30  --   1.41787184E+02  2.95251882E+01 -2.53342004E-01  1.18028094E+01
  28   28   28     Zn   30  --   1.45360285E+02  3.22414295E+01 -2.30475652E-01  1.17842416E+01
  29   29   29     Zn   30  --   1.39845089E+02  2.95634990E+01 -2.80414174E-01  1.18180146E+01
  30   30   30     Zn   30  --   1.43425697E+02  2.99656308E+01  3.63048560E-01  1.17070831E+01
  31   31   31     Zn   30  --   1.39047921E+02  2.88380319E+01 -2.70201000E-01  1.17916286E+01
  32   32   32     Zn   30  --   1.35121526E+02  2.86025068E+01 -2.32069316E-01  1.17957128E+01
  33   33   33     Zn   30  --   1.34750318E+02  2.90126454E+01 -1.98125723E-01  1.18127757E+01
  34   34   34     Zn   30  --   1.35110067E+02  2.88784485E+01 -2.35929085E-01  1.18044293E+01
  35   35   35     Zn   30  --   1.42703666E+02  2.96026335E+01 -2.22801420E-01  1.17879933E+01
  36   36   36     Zn   30  --   1.44633996E+02  3.44317757E+01  3.03712911E-01  1.17123143E+01
  37   37   37     Te   52  --   2.34531352E+02  5.85485916E+01 -4.61622403E-02  6.05910199E+00
  38   38   38     Te   52  --   2.33445795E+02  5.22996385E+01  1.53921882E-01  6.16673061E+00
  39   39   39     Te   52  --   2.31173128E+02  5.06829219E+01  3.37732819E-01  5.97815537E+00
  40   40   40     Te   52  --   2.33099129E+02  5.13343039E+01  1.43160106E-01  6.18590464E+00
  41   41   41     Te   52  --   2.29945599E+02  5.04345397E+01  9.47581091E-02  6.09738478E+00
  42   42   42     Te   52  --   2.27038626E+02  5.05358763E+01 -9.34570891E-02  6.02868659E+00
  43   43   43     Te   52  --   2.25490188E+02  5.76124455E+01  8.89402174E-02  6.16164656E+00
  44   44   44     Te   52  --   2.33868073E+02  5.05952410E+01  2.17233483E-01  6.16915173E+00
  45   45   45     Te   52  --   2.26712237E+02  5.09604378E+01  1.73551016E-01  6.13687497E+00
  46   46   46     Te   52  --   2.34361332E+02  5.11881960E+01  5.64669782E-02  6.02874371E+00
  47   47   47     Te   52  --   2.27395006E+02  5.09138952E+01  6.35208456E-02  6.14569958E+00
  48   48   48     Te   52  --   2.32642040E+02  6.20962874E+01  1.38285811E-01  6.04566777E+00
  49   49   49     Te   52  --   2.45410147E+02  5.06990939E+01  2.23277697E-01  6.17464579E+00
  50   50   50     Te   52  --   2.35081596E+02  5.09059973E+01  5.91453942E-02  6.15620097E+00
  51   51   51     Te   52  --   2.24605926E+02  5.04319206E+01  2.07990410E-01  6.00297515E+00
  52   52   52     Te   52  --   2.19278384E+02  5.02919233E+01  2.88088545E-01  6.00001441E+00
  53   53   53     Ce   58  --   2.33451653E+02  5.58965872E+01  7.16251890E+00  1.14348327E+01
  54   54   54     Ce   58  --   2.35900229E+02  5.59919992E+01  7.12713326E+00  1.14478795E+01
  55   55   55     Ce   58  --   2.39298805E+02  5.59991244E+01  7.16705962E+00  1.14397081E+01
  56   56   56     Ce   58  --   2.36223361E+02  6.16919676E+01  7.22031583E+00  1.14474731E+01
  57   57   57     Ce   58  --   2.32426212E+02  5.59412493E+01  7.15727007E+00  1.14515442E+01
  58   58   58     Ce   58  --   2.47558742E+02  5.77984293E+01  7.30893433E+00  1.13857924E+01
  59   59   59     Ce   58  --   2.38685083E+02  5.65165192E+01  7.16952032E+00  1.14470816E+01
  60   60   60     Ce   58  --   2.45766766E+02  5.57215660E+01  7.27480356E+00  1.13945958E+01
------------------------------------------------------------------------------------------------
  Sum                            8.76347148E+03  1.87587913E+03  1.21928512E-09  5.04000002E+02
```

critic2 took 27.7 s, reading the grids included, with 16 threads (AMD EPYC).

| Element | Valence | Mean N | Hirshfeld charge (e) | Bader charge (e) |
| --- | --- | --- | --- | --- |
| Ce | 12 | 11.431 | +0.569 | +2.354 |
| Zn | 12 | 11.772 | +0.228 | +0.621 |
| Te | 6 | 6.096 | -0.096 | -0.429 |
| F | 7 | 7.239 | -0.239 | -0.809 |

The nominal charges are oxidation states that were assumed with the composition, and not calculated, so they need not be this structure's. Against them the mean Bader charges are Ce +2.35 for +4 (59%), Zn +0.62 for +2 (31%), Te -0.43 for -2 (21%) and F -0.81 for -1 (81%).

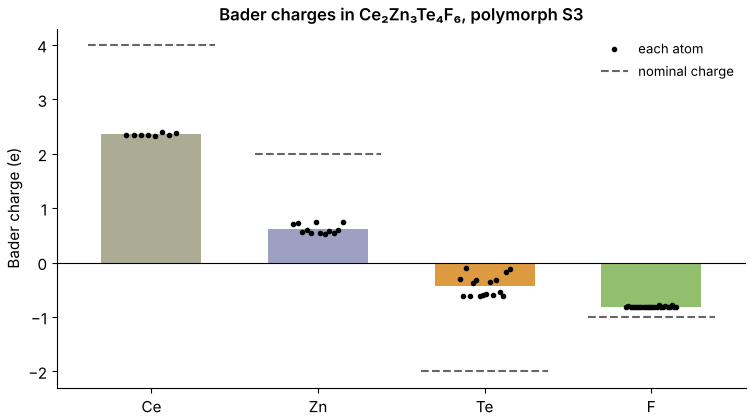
The Bader charge of each atom (dots) and each element's mean (bars), with the assumed nominal charges (dashed).

Neighbours are pairs with no third atom in the sphere that they span, and within 1.2 times either atom's nearest distance, with each distance scaled by the two covalent radii. A contact with under a fifth of the density of the densest one between the same elements is left out, as is one whose line dips twice. Along each pair's straight line the density of all electrons was interpolated, and its least value found. That lies close to the bond critical point of an unbent bond. It is low where closed shells touch, and higher where electrons are shared. Its place divides the distance into two radii.

| Pair | Distance (Å) | In the cell | Least density (e/Å³) | First radius (Å) | Second radius (Å) |
| --- | --- | --- | --- | --- | --- |
| Zn6–F24 | 2.057 | 1 | 0.417 | 1.01 | 1.05 |
| Zn2–F15 | 2.082 | 1 | 0.392 | 1.02 | 1.06 |
| Zn12–F17 | 2.088 | 1 | 0.386 | 1.02 | 1.06 |
| Zn1–F10 | 2.120 | 1 | 0.356 | 1.04 | 1.08 |
| Te15–Te6 | 2.781 | 1 | 0.448 | 1.39 | 1.39 |
| Te12–Te3 | 2.806 | 1 | 0.432 | 1.43 | 1.37 |
| Te1–Te10 | 2.860 | 1 | 0.385 | 1.40 | 1.46 |
| Te16–Te5 | 2.868 | 1 | 0.389 | 1.41 | 1.46 |
| Te16–Te6 | 3.184 | 1 | 0.222 | 1.53 | 1.66 |
| Zn7–Te9 | 2.553 | 1 | 0.437 | 1.12 | 1.43 |
| Zn5–Te13 | 2.567 | 1 | 0.427 | 1.13 | 1.44 |
| Zn8–Te16 | 2.569 | 1 | 0.441 | 1.13 | 1.44 |
| Zn8–Te3 | 2.575 | 1 | 0.436 | 1.13 | 1.44 |
| Zn6–Te11 | 2.577 | 1 | 0.425 | 1.13 | 1.44 |
| Zn2–Te14 | 2.581 | 1 | 0.421 | 1.14 | 1.45 |
| Zn10–Te3 | 2.583 | 1 | 0.424 | 1.14 | 1.45 |
| Zn10–Te15 | 2.586 | 1 | 0.425 | 1.14 | 1.45 |
| Zn1–Te13 | 2.591 | 1 | 0.411 | 1.14 | 1.45 |
| Zn5–Te1 | 2.591 | 1 | 0.400 | 1.14 | 1.45 |
| Zn7–Te5 | 2.597 | 1 | 0.410 | 1.14 | 1.45 |
| Zn12–Te9 | 2.598 | 1 | 0.407 | 1.14 | 1.45 |
| Zn7–Te4 | 2.599 | 1 | 0.403 | 1.14 | 1.46 |
| Zn3–Te7 | 2.609 | 1 | 0.395 | 1.15 | 1.46 |
| Zn4–Te7 | 2.610 | 1 | 0.396 | 1.15 | 1.46 |
| Zn12–Te4 | 2.613 | 1 | 0.388 | 1.15 | 1.46 |
| Zn3–Te13 | 2.616 | 1 | 0.395 | 1.15 | 1.46 |
| Zn2–Te8 | 2.617 | 1 | 0.390 | 1.13 | 1.49 |
| Zn1–Te7 | 2.619 | 1 | 0.392 | 1.15 | 1.47 |
| Zn2–Te5 | 2.621 | 1 | 0.385 | 1.15 | 1.47 |
| Zn1–Te8 | 2.626 | 1 | 0.382 | 1.13 | 1.50 |
| Zn10–Te10 | 2.626 | 1 | 0.392 | 1.16 | 1.47 |
| Zn11–Te9 | 2.628 | 1 | 0.383 | 1.16 | 1.47 |
| Zn4–Te14 | 2.631 | 1 | 0.378 | 1.16 | 1.47 |
| Zn12–Te2 | 2.632 | 1 | 0.378 | 1.13 | 1.50 |
| Zn11–Te11 | 2.634 | 1 | 0.376 | 1.16 | 1.48 |
| Zn8–Te10 | 2.641 | 1 | 0.376 | 1.16 | 1.48 |
| Zn9–Te14 | 2.642 | 1 | 0.374 | 1.14 | 1.51 |
| Zn6–Te2 | 2.644 | 1 | 0.372 | 1.14 | 1.51 |
| Zn6–Te12 | 2.644 | 1 | 0.366 | 1.14 | 1.51 |
| Zn3–Te6 | 2.646 | 1 | 0.370 | 1.14 | 1.51 |
| Zn11–Te8 | 2.646 | 1 | 0.372 | 1.14 | 1.51 |
| Zn5–Te11 | 2.667 | 1 | 0.354 | 1.15 | 1.52 |
| Zn9–Te16 | 2.679 | 1 | 0.362 | 1.15 | 1.53 |
| Zn4–Te2 | 2.687 | 1 | 0.343 | 1.16 | 1.53 |
| Zn9–Te15 | 2.689 | 1 | 0.353 | 1.16 | 1.53 |
| Zn3–Te12 | 2.699 | 1 | 0.334 | 1.16 | 1.54 |
| Zn4–Te8 | 2.709 | 1 | 0.328 | 1.16 | 1.54 |
| Zn11–Te2 | 2.714 | 1 | 0.325 | 1.17 | 1.55 |
| Zn5–Te12 | 2.721 | 1 | 0.322 | 1.17 | 1.55 |
| Zn9–Te4 | 2.738 | 1 | 0.314 | 1.18 | 1.56 |
| Zn7–Te10 | 2.999 | 1 | 0.175 | 1.32 | 1.68 |
| Zn10–Te4 | 3.003 | 1 | 0.185 | 1.29 | 1.71 |
| Ce4–F22 | 2.276 | 1 | 0.478 | 1.25 | 1.02 |
| Ce7–F2 | 2.282 | 1 | 0.475 | 1.26 | 1.03 |
| Ce3–F16 | 2.299 | 1 | 0.454 | 1.26 | 1.03 |
| Ce5–F19 | 2.300 | 1 | 0.453 | 1.26 | 1.03 |
| Ce5–F22 | 2.309 | 1 | 0.438 | 1.27 | 1.04 |
| Ce8–F19 | 2.309 | 1 | 0.441 | 1.27 | 1.04 |
| Ce2–F16 | 2.313 | 1 | 0.438 | 1.27 | 1.04 |
| Ce2–F2 | 2.323 | 1 | 0.424 | 1.28 | 1.05 |
| Ce6–F11 | 2.388 | 1 | 0.365 | 1.31 | 1.07 |
| Ce6–F21 | 2.390 | 1 | 0.362 | 1.31 | 1.08 |
| Ce8–F9 | 2.397 | 1 | 0.359 | 1.32 | 1.08 |
| Ce6–F20 | 2.402 | 1 | 0.349 | 1.32 | 1.08 |
| Ce6–F18 | 2.403 | 1 | 0.350 | 1.32 | 1.08 |
| Ce1–F13 | 2.407 | 1 | 0.346 | 1.32 | 1.08 |
| Ce6–F1 | 2.410 | 1 | 0.346 | 1.33 | 1.08 |
| Ce8–F12 | 2.412 | 1 | 0.341 | 1.33 | 1.09 |
| Ce1–F5 | 2.414 | 1 | 0.340 | 1.33 | 1.09 |
| Ce5–F20 | 2.419 | 1 | 0.335 | 1.33 | 1.09 |
| Ce1–F6 | 2.420 | 1 | 0.335 | 1.33 | 1.09 |
| Ce4–F5 | 2.420 | 1 | 0.335 | 1.33 | 1.09 |
| Ce1–F8 | 2.422 | 1 | 0.335 | 1.33 | 1.09 |
| Ce8–F14 | 2.424 | 1 | 0.335 | 1.33 | 1.09 |
| Ce2–F6 | 2.425 | 1 | 0.331 | 1.33 | 1.09 |
| Ce8–F10 | 2.427 | 1 | 0.332 | 1.33 | 1.09 |
| Ce7–F5 | 2.431 | 1 | 0.323 | 1.34 | 1.09 |
| Ce1–F23 | 2.432 | 1 | 0.331 | 1.34 | 1.09 |
| Ce3–F14 | 2.432 | 1 | 0.326 | 1.34 | 1.09 |
| Ce6–F7 | 2.432 | 1 | 0.327 | 1.34 | 1.09 |
| Ce4–F4 | 2.435 | 1 | 0.326 | 1.34 | 1.10 |
| Ce7–F13 | 2.435 | 1 | 0.325 | 1.34 | 1.10 |
| Ce8–F6 | 2.438 | 1 | 0.322 | 1.34 | 1.10 |
| Ce6–F24 | 2.439 | 1 | 0.321 | 1.34 | 1.10 |
| Ce6–F17 | 2.441 | 1 | 0.320 | 1.34 | 1.10 |
| Ce3–F9 | 2.442 | 1 | 0.319 | 1.34 | 1.10 |
| Ce3–F3 | 2.442 | 1 | 0.316 | 1.34 | 1.10 |
| Ce1–F4 | 2.445 | 1 | 0.317 | 1.34 | 1.10 |
| Ce4–F21 | 2.447 | 1 | 0.310 | 1.35 | 1.10 |
| Ce3–F12 | 2.450 | 1 | 0.313 | 1.35 | 1.10 |
| Ce2–F8 | 2.451 | 1 | 0.310 | 1.35 | 1.10 |
| Ce7–F4 | 2.451 | 1 | 0.311 | 1.35 | 1.10 |
| Ce5–F1 | 2.456 | 1 | 0.304 | 1.35 | 1.11 |
| Ce1–F10 | 2.457 | 1 | 0.304 | 1.35 | 1.11 |
| Ce7–F7 | 2.457 | 1 | 0.309 | 1.35 | 1.11 |
| Ce7–F23 | 2.458 | 1 | 0.308 | 1.35 | 1.11 |
| Ce4–F18 | 2.459 | 1 | 0.307 | 1.35 | 1.11 |
| Ce8–F8 | 2.461 | 1 | 0.306 | 1.35 | 1.11 |
| Ce3–F1 | 2.465 | 1 | 0.301 | 1.36 | 1.11 |
| Ce8–F3 | 2.465 | 1 | 0.302 | 1.36 | 1.11 |
| Ce4–F7 | 2.469 | 1 | 0.299 | 1.36 | 1.11 |
| Ce4–F11 | 2.470 | 1 | 0.297 | 1.36 | 1.11 |
| Ce5–F3 | 2.472 | 1 | 0.299 | 1.36 | 1.11 |
| Ce3–F20 | 2.474 | 1 | 0.295 | 1.36 | 1.11 |
| Ce4–F15 | 2.474 | 1 | 0.292 | 1.36 | 1.11 |
| Ce7–F21 | 2.486 | 1 | 0.286 | 1.37 | 1.12 |
| Ce3–F17 | 2.493 | 1 | 0.278 | 1.37 | 1.12 |
| Ce1–F15 | 2.496 | 1 | 0.280 | 1.37 | 1.12 |
| Ce2–F9 | 2.498 | 1 | 0.279 | 1.37 | 1.12 |
| Ce5–F14 | 2.499 | 1 | 0.280 | 1.37 | 1.12 |
| Ce7–F24 | 2.506 | 1 | 0.268 | 1.38 | 1.13 |
| Ce2–F12 | 2.507 | 1 | 0.274 | 1.38 | 1.13 |
| Ce2–F13 | 2.512 | 1 | 0.269 | 1.38 | 1.13 |
| Ce5–F11 | 2.517 | 1 | 0.267 | 1.38 | 1.13 |
| Ce2–F23 | 2.525 | 1 | 0.262 | 1.39 | 1.14 |
| Ce5–F18 | 2.546 | 1 | 0.248 | 1.40 | 1.15 |
| Ce5–Te9 | 3.347 | 1 | 0.163 | 1.57 | 1.77 |
| Ce2–Te7 | 3.375 | 1 | 0.160 | 1.59 | 1.79 |
| Ce7–Te14 | 3.392 | 1 | 0.154 | 1.59 | 1.80 |
| Ce4–Te11 | 3.435 | 1 | 0.137 | 1.58 | 1.85 |
| Ce3–Te6 | 3.461 | 1 | 0.139 | 1.59 | 1.87 |
| Ce1–Te1 | 3.476 | 1 | 0.127 | 1.60 | 1.88 |

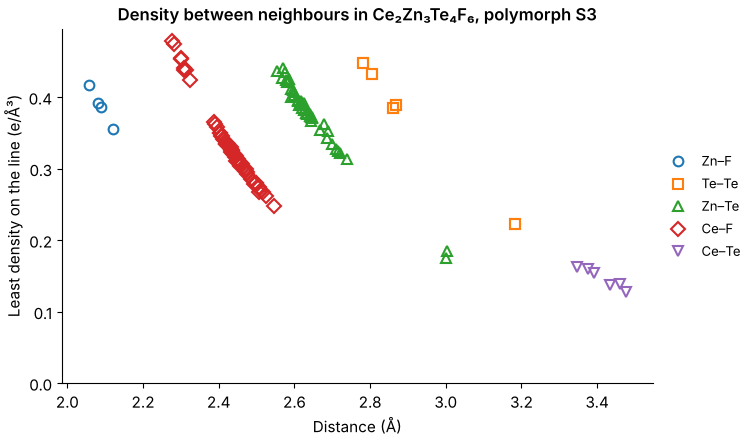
The least electron density on the straight line between each pair of neighbours, against their distance.

This is the density in e/Å³ along the densest contact of each pair of elements, against the share of the way from the first atom to the second.

| Share | Zn–F, 2.06 Å | Te–Te, 2.78 Å | Zn–Te, 2.57 Å | Ce–F, 2.28 Å | Ce–Te, 3.35 Å |
| --- | --- | --- | --- | --- | --- |
| 0.15 | 39.2 | 22.5 | 21.5 | 44.8 | 10.2 |
| 0.20 | 17.3 | 7.81 | 6.87 | 14.8 | 3.33 |
| 0.25 | 6.91 | 2.59 | 2.34 | 5.23 | 1.71 |
| 0.30 | 2.85 | 1.14 | 0.999 | 2.79 | 0.854 |
| 0.35 | 1.29 | 0.706 | 0.586 | 1.81 | 0.418 |
| 0.40 | 0.688 | 0.541 | 0.462 | 1.17 | 0.227 |
| 0.45 | 0.464 | 0.469 | 0.442 | 0.762 | 0.166 |
| 0.50 | 0.418 | 0.448 | 0.478 | 0.542 | 0.173 |
| 0.55 | 0.492 | 0.467 | 0.556 | 0.478 | 0.222 |
| 0.60 | 0.702 | 0.537 | 0.691 | 0.561 | 0.313 |
| 0.65 | 1.12 | 0.702 | 0.956 | 0.831 | 0.458 |
| 0.70 | 1.89 | 1.14 | 1.65 | 1.41 | 0.696 |
| 0.75 | 3.25 | 2.6 | 3.89 | 2.51 | 1.22 |
| 0.80 | 5.57 | 7.82 | 11.1 | 4.55 | 3.2 |
| 0.85 | 9.02 | 22.5 | 27.2 | 7.96 | 12.1 |

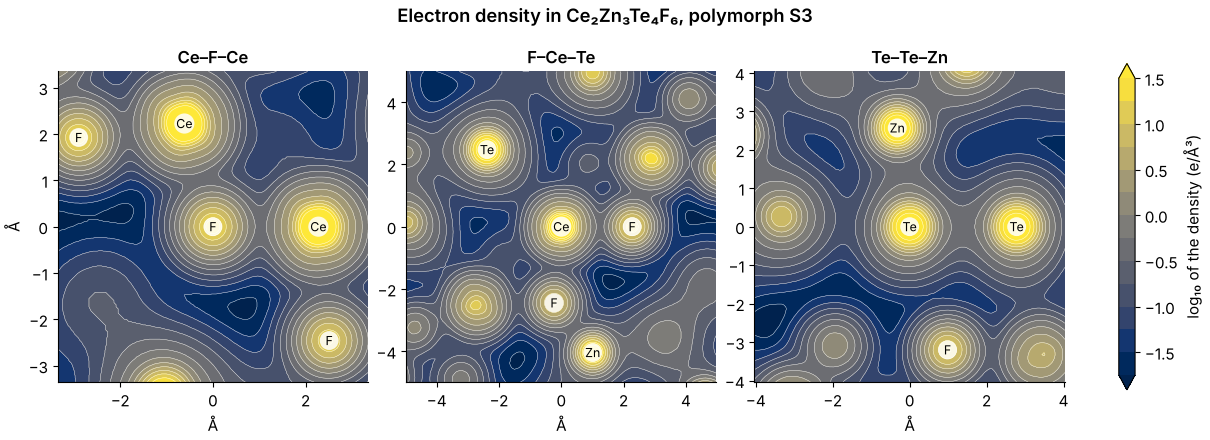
The density of all electrons in planes through Ce–F–Ce, F–Ce–Te and Te–Te–Zn, with contours a quarter of a decade apart. Atoms within 0.35 Å of a plane are labelled.

The electron localisation function, ELF, is near 1 where electrons pair, 0.5 in a uniform gas, and near 0 between closed shells. It was found from the smooth valence orbitals, as the mean of the two spins', on a grid of 48×80×90 points, so it is only qualitative near a nucleus, and means nothing inside the cores. These are its values along the same lines.

| Share | Zn–F | Te–Te | Zn–Te | Ce–F | Ce–Te |
| --- | --- | --- | --- | --- | --- |
| 0.25 | 0.04 | 0.67 | 0.14 | 0.82 | 0.88 |
| 0.30 | 0.09 | 0.72 | 0.21 | 0.87 | 0.79 |
| 0.35 | 0.13 | 0.75 | 0.25 | 0.86 | 0.54 |
| 0.40 | 0.12 | 0.77 | 0.33 | 0.75 | 0.21 |
| 0.45 | 0.10 | 0.77 | 0.56 | 0.50 | 0.15 |
| 0.50 | 0.11 | 0.77 | 0.77 | 0.24 | 0.37 |
| 0.55 | 0.27 | 0.77 | 0.86 | 0.15 | 0.72 |
| 0.60 | 0.54 | 0.77 | 0.88 | 0.27 | 0.90 |
| 0.65 | 0.74 | 0.76 | 0.88 | 0.55 | 0.93 |
| 0.70 | 0.82 | 0.73 | 0.85 | 0.76 | 0.93 |
| 0.75 | 0.82 | 0.69 | 0.80 | 0.82 | 0.92 |

| Pair | Mean ELF where the density is least |
| --- | --- |
| Zn–F | 0.09 |
| Te–Te | 0.68 |
| Zn–Te | 0.43 |
| Ce–F | 0.10 |
| Ce–Te | 0.18 |

Its maxima above 0.6 that lie over 0.45 Å from every nucleus mark bonding pairs, lone pairs, or the closed outer shell of an anion or a cation. One this close to a heavy atom can lie inside its core. In a void with almost no density the function is unreliable. Those over 0.5 Å beyond the nearest atom's covalent radius aren't listed. This is the highest beside each site.

| Nearest site | ELF | Fractional position | Distance (Å) | Next nearest | Its distance (Å) |
| --- | --- | --- | --- | --- | --- |
| Te3 | 0.95 | 0.667 0.262 0.133 | 1.04 | F2 | 2.40 |
| Te16 | 0.94 | 0.979 0.738 0.867 | 1.06 | F22 | 2.50 |
| Te1 | 0.94 | 0.292 0.275 0.211 | 1.06 | Te3 | 2.94 |
| Te15 | 0.94 | 0.292 0.738 0.889 | 1.01 | F1 | 2.78 |
| Te6 | 0.94 | 0.625 0.812 0.989 | 1.11 | Ce3 | 2.35 |
| Te9 | 0.93 | 0.083 0.212 0.756 | 1.05 | Ce5 | 2.36 |
| Te10 | 0.93 | 0.167 0.238 0.000 | 1.05 | F6 | 2.88 |
| Te11 | 0.93 | 0.083 0.212 0.467 | 1.10 | Ce4 | 2.38 |
| Te7 | 0.93 | 0.604 0.800 0.267 | 1.17 | Ce2 | 2.22 |
| Te14 | 0.93 | 0.583 0.800 0.544 | 1.08 | Ce7 | 2.34 |
| Te13 | 0.93 | 0.083 0.662 0.078 | 1.05 | F19 | 2.72 |
| Te5 | 0.92 | 0.271 0.612 0.744 | 0.99 | Zn9 | 2.61 |
| Te12 | 0.91 | 0.583 0.488 0.233 | 0.98 | Zn3 | 1.72 |
| Te4 | 0.91 | 0.625 0.338 0.911 | 1.03 | Zn10 | 2.77 |
| Ce7 | 0.91 | 0.583 0.050 0.433 | 0.76 | F24 | 1.85 |
| Ce4 | 0.91 | 0.125 0.962 0.567 | 0.75 | F15 | 1.93 |
| Ce3 | 0.91 | 0.562 0.062 0.911 | 0.73 | F17 | 1.94 |
| Ce8 | 0.91 | 0.125 0.038 0.067 | 0.80 | F6 | 1.92 |
| Ce5 | 0.91 | 0.062 0.962 0.811 | 0.74 | F22 | 1.77 |
| Ce1 | 0.91 | 0.167 0.025 0.289 | 0.79 | F6 | 1.82 |
| Ce6 | 0.91 | 0.625 0.988 0.711 | 0.79 | F20 | 1.83 |
| Ce2 | 0.91 | 0.500 0.950 0.222 | 0.80 | F23 | 1.90 |
| Te2 | 0.89 | 0.604 0.475 0.522 | 0.99 | Zn4 | 1.70 |
| Te8 | 0.89 | 0.271 0.612 0.467 | 0.96 | Zn4 | 1.75 |
| F18 | 0.85 | 0.917 0.150 0.633 | 0.57 | F11 | 2.67 |
| F24 | 0.85 | 0.646 0.162 0.489 | 0.54 | Zn6 | 2.14 |
| F9 | 0.85 | 0.771 0.875 0.100 | 0.53 | Ce8 | 2.65 |
| F15 | 0.85 | 0.146 0.862 0.500 | 0.57 | Zn2 | 2.30 |
| F19 | 0.85 | 0.083 0.838 0.978 | 0.56 | Ce8 | 2.68 |
| F17 | 0.85 | 0.646 0.162 0.778 | 0.54 | Zn12 | 2.24 |
| F12 | 0.85 | 0.417 0.875 0.089 | 0.53 | Ce3 | 2.52 |
| F23 | 0.85 | 0.396 0.862 0.367 | 0.58 | Ce1 | 2.72 |
| F10 | 0.85 | 0.146 0.838 0.244 | 0.56 | Zn1 | 2.17 |
| F2 | 0.85 | 0.542 0.138 0.267 | 0.55 | Ce7 | 2.57 |
| F16 | 0.85 | 0.625 0.150 0.022 | 0.56 | Ce2 | 2.63 |
| F1 | 0.85 | 0.417 0.912 0.833 | 0.54 | Ce6 | 2.62 |
| F22 | 0.85 | 0.125 0.862 0.733 | 0.55 | Ce4 | 2.58 |
| F4 | 0.85 | 0.896 0.112 0.389 | 0.59 | Ce1 | 2.66 |
| F6 | 0.85 | 0.271 0.088 0.144 | 0.54 | Ce8 | 2.52 |
| F11 | 0.85 | 0.271 0.150 0.633 | 0.58 | Ce6 | 2.63 |
| F5 | 0.85 | 0.292 0.100 0.389 | 0.55 | Ce7 | 2.54 |
| F14 | 0.85 | 0.250 0.112 0.922 | 0.55 | Ce8 | 2.45 |
| F21 | 0.85 | 0.750 0.912 0.622 | 0.54 | Ce6 | 2.45 |
| F13 | 0.84 | 0.771 0.875 0.344 | 0.54 | Ce2 | 2.48 |
| F3 | 0.84 | 0.875 0.112 0.922 | 0.54 | Ce3 | 2.48 |
| F7 | 0.84 | 0.417 0.912 0.622 | 0.52 | Ce6 | 2.48 |
| F8 | 0.84 | 0.896 0.100 0.156 | 0.59 | Ce2 | 2.65 |
| F20 | 0.84 | 0.771 0.912 0.833 | 0.58 | Ce5 | 2.65 |

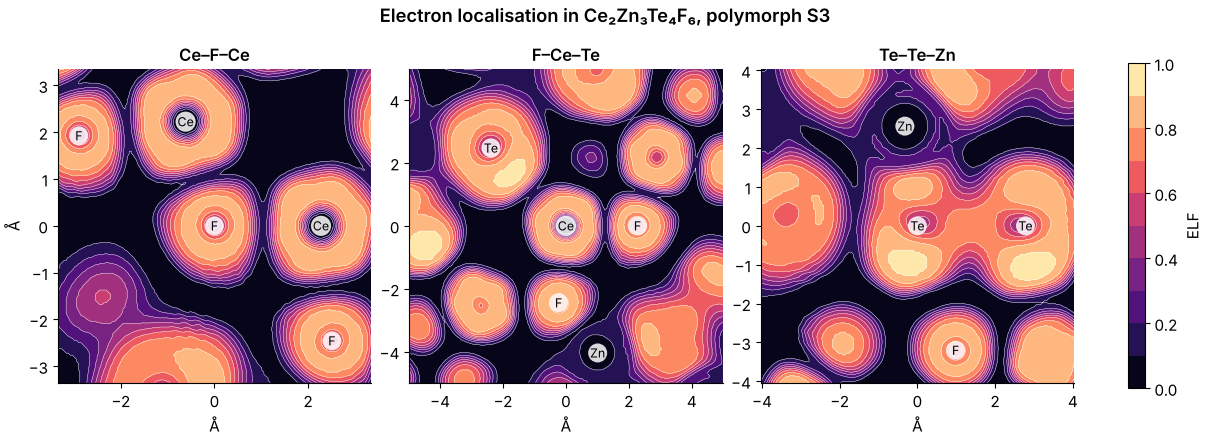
The electron localisation function of the valence electrons in planes through Ce–F–Ce, F–Ce–Te and Te–Te–Zn. Atoms within 0.35 Å of a plane are labelled, and values inside their cores mean nothing. Any specks or ragged edges where the density is low are numerical noise.

VASP averages an electron's electrostatic energy in the smooth density over a small sphere round each nucleus. Between atoms of one element, a lower energy tends to bind the core electrons more tightly. It isn't a core level, which also feels exchange and correlation, and the true shape of the atom's own shells inside its sphere. So calculated core levels can split by more or less. These are VASP's values in eV, with the atoms in order of atomic number.

```
 average (electrostatic) potential at core
       1-118.6828       2-118.0743       3-118.4995       4-118.5949       5-118.8100
       6-118.7208       7-118.5336       8-118.5845       9-118.5960      10-118.7222
      11-118.6253      12-118.4906      13-118.6010      14-118.5557      15-118.7514
      16-118.0468      17-118.8384      18-118.5213      19-118.1279      20-118.7452
      21-118.7295      22-118.2099      23-118.4468      24-118.9449      25 -69.4094
      26 -69.5430      27 -69.4170      28 -69.5620      29 -69.5160      30 -69.7515
      31 -69.8072      32 -69.8194      33 -69.4950      34 -69.7317      35 -69.6239
      36 -69.6864      37 -94.3690      38 -94.6034      39 -94.9851      40 -94.4264
      41 -94.6232      42 -94.4061      43 -94.0260      44 -94.4514      45 -94.2846
      46 -94.9065      47 -94.2552      48 -95.0875      49 -94.0901      50 -94.1964
      51 -94.7766      52 -94.8294      53 -88.2727      54 -87.9799      55 -88.0934
      56 -88.0947      57 -87.9921      58 -88.3413      59 -88.1119      60 -88.1637
```

| Site | Energy at the core (eV) | Below the element's mean (eV) | Madelung potential of the Bader charges (V) | Of the nominal charges (V) |
| --- | --- | --- | --- | --- |
| Ce1 | -88.273 | +0.14 | -19.20 | -22.06 |
| Ce2 | -87.980 | -0.15 | -19.34 | -23.66 |
| Ce3 | -88.093 | -0.04 | -19.36 | -24.66 |
| Ce4 | -88.095 | -0.04 | -19.22 | -21.32 |
| Ce5 | -87.992 | -0.14 | -19.33 | -24.05 |
| Ce6 | -88.341 | +0.21 | -19.39 | -20.95 |
| Ce7 | -88.112 | -0.02 | -19.12 | -21.08 |
| Ce8 | -88.164 | +0.03 | -19.75 | -24.26 |
| Zn1 | -69.409 | -0.20 | -7.32 | -17.08 |
| Zn2 | -69.543 | -0.07 | -7.31 | -16.44 |
| Zn3 | -69.417 | -0.20 | -5.50 | -25.58 |
| Zn4 | -69.562 | -0.05 | -5.88 | -16.86 |
| Zn5 | -69.516 | -0.10 | -5.05 | -26.03 |
| Zn6 | -69.751 | +0.14 | -7.40 | -17.80 |
| Zn7 | -69.807 | +0.19 | -4.78 | -21.50 |
| Zn8 | -69.819 | +0.21 | -3.78 | -29.58 |
| Zn9 | -69.495 | -0.12 | -4.67 | -24.88 |
| Zn10 | -69.732 | +0.12 | -4.27 | -30.47 |
| Zn11 | -69.624 | +0.01 | -5.64 | -16.42 |
| Zn12 | -69.686 | +0.07 | -7.64 | -16.51 |
| Te1 | -94.369 | -0.15 | +0.94 | +4.32 |
| Te2 | -94.603 | +0.08 | +5.33 | +19.44 |
| Te3 | -94.985 | +0.47 | -0.02 | +1.38 |
| Te4 | -94.426 | -0.09 | +4.81 | +12.14 |
| Te5 | -94.623 | +0.10 | +2.67 | +7.35 |
| Te6 | -94.406 | -0.11 | +1.22 | +2.06 |
| Te7 | -94.026 | -0.49 | +4.69 | +17.99 |
| Te8 | -94.451 | -0.07 | +5.04 | +19.34 |
| Te9 | -94.285 | -0.24 | +4.47 | +19.15 |
| Te10 | -94.906 | +0.39 | +1.90 | +5.36 |
| Te11 | -94.255 | -0.26 | +4.60 | +16.96 |
| Te12 | -95.088 | +0.57 | +2.55 | +6.51 |
| Te13 | -94.090 | -0.43 | +3.72 | +8.94 |
| Te14 | -94.196 | -0.32 | +4.92 | +18.17 |
| Te15 | -94.777 | +0.26 | +0.35 | +0.52 |
| Te16 | -94.829 | +0.31 | +0.14 | +1.22 |
| F1 | -118.683 | +0.12 | +9.84 | +19.47 |
| F2 | -118.074 | -0.49 | +8.51 | +16.31 |
| F3 | -118.499 | -0.06 | +9.76 | +21.11 |
| F4 | -118.595 | +0.03 | +10.07 | +23.02 |
| F5 | -118.810 | +0.25 | +10.25 | +23.20 |
| F6 | -118.721 | +0.16 | +9.86 | +19.95 |
| F7 | -118.534 | -0.03 | +9.93 | +23.26 |
| F8 | -118.585 | +0.02 | +9.81 | +20.00 |
| F9 | -118.596 | +0.04 | +9.98 | +20.35 |
| F10 | -118.722 | +0.16 | +9.36 | +22.12 |
| F11 | -118.625 | +0.06 | +10.29 | +24.28 |
| F12 | -118.491 | -0.07 | +9.92 | +20.41 |
| F13 | -118.601 | +0.04 | +10.28 | +24.77 |
| F14 | -118.556 | 0.00 | +9.78 | +21.03 |
| F15 | -118.751 | +0.19 | +9.17 | +22.75 |
| F16 | -118.047 | -0.51 | +8.25 | +16.13 |
| F17 | -118.838 | +0.28 | +9.35 | +22.23 |
| F18 | -118.521 | -0.04 | +10.16 | +24.02 |
| F19 | -118.128 | -0.43 | +8.48 | +14.01 |
| F20 | -118.745 | +0.18 | +10.04 | +20.01 |
| F21 | -118.730 | +0.17 | +10.27 | +24.09 |
| F22 | -118.210 | -0.35 | +8.45 | +15.91 |
| F23 | -118.447 | -0.11 | +9.92 | +23.80 |
| F24 | -118.945 | +0.38 | +9.48 | +22.59 |

The Madelung potentials are Ewald sums over point charges at the other nuclei. A higher one binds electrons more tightly, but it leaves out the atom's own charge and the shapes of its neighbours, so it need not follow small shifts. Their energy, E = ½ Σ qV, is -5.18 eV per atom with the Bader charges and -17.27 with the nominal ones.

## Thermal expansion and heat capacity of polymorph S3

The phonons here are calculated in the learned interatomic potential that was used for the structure search.

A harmonic crystal doesn't expand. A real one does because its frequencies change with strain, so that straining it can lower the phonons' free energy at the cost of some elastic energy. Two routes are taken. The first expands to first order about the static structure, which gives every direction. The second finds the least of the free energy over several volumes, which also gives the bulk modulus against temperature, but it keeps the static shape of the cell at each volume. Neither includes the change of frequency that the phonons' own amplitudes bring.

### Polymorph S3

The structure (P1, 60 atoms) was taken from DFT and relaxed again in the learned potential, since phonons need a structure at rest in the forces that are used. Its volume went from 21.643 to 21.619 Å³ per atom, a change of −0.1%, and the furthest that an atom moved within the cell was 0.195 Å. The conventional cell is then a = 7.261, b = 13.158 and c = 14.824 Å, with α = 66.3°, β = 89.7° and γ = 89.6°.

The force constants come from moving each of the 60 atoms of the primitive cell by ±0.02 Å along three axes, in a supercell of 1980 atoms whose shortest repeat is 36.9 Å. On a mesh of 10×6×6 wave vectors, which avoids Γ, the frequencies reach 13.14 THz and average 5.47 THz. The lowest is 0.16 THz, so none is imaginary.

The mesh's modes are spread as follows, per atom of the crystal. Each mode is divided among the elements by their shares of its kinetic energy.

| Frequency (THz) | All | F | Zn | Te | Ce |
| --- | --- | --- | --- | --- | --- |
| 0.00 to 0.44 | 0.0030 | 0.0003 | 0.0006 | 0.0015 | 0.0007 |
| 0.44 to 0.88 | 0.0322 | 0.0020 | 0.0074 | 0.0175 | 0.0053 |
| 0.88 to 1.31 | 0.1345 | 0.0054 | 0.0389 | 0.0739 | 0.0164 |
| 1.31 to 1.75 | 0.2048 | 0.0087 | 0.0562 | 0.1079 | 0.0320 |
| 1.75 to 2.19 | 0.2006 | 0.0084 | 0.0568 | 0.0959 | 0.0395 |
| 2.19 to 2.63 | 0.1170 | 0.0071 | 0.0337 | 0.0506 | 0.0256 |
| 2.63 to 3.07 | 0.1094 | 0.0104 | 0.0176 | 0.0486 | 0.0328 |
| 3.07 to 3.50 | 0.1253 | 0.0172 | 0.0209 | 0.0458 | 0.0414 |
| 3.50 to 3.94 | 0.1516 | 0.0226 | 0.0138 | 0.0837 | 0.0315 |
| 3.94 to 4.38 | 0.1214 | 0.0334 | 0.0241 | 0.0433 | 0.0205 |
| 4.38 to 4.82 | 0.1474 | 0.0269 | 0.0543 | 0.0496 | 0.0166 |
| 4.82 to 5.26 | 0.1433 | 0.0283 | 0.0508 | 0.0475 | 0.0166 |
| 5.26 to 5.69 | 0.1922 | 0.0344 | 0.0740 | 0.0628 | 0.0209 |
| 5.69 to 6.13 | 0.1406 | 0.0476 | 0.0489 | 0.0319 | 0.0123 |
| 6.13 to 6.57 | 0.1500 | 0.0700 | 0.0465 | 0.0190 | 0.0145 |
| 6.57 to 7.01 | 0.1255 | 0.0698 | 0.0334 | 0.0125 | 0.0099 |
| 7.01 to 7.45 | 0.1143 | 0.0740 | 0.0168 | 0.0061 | 0.0175 |
| 7.45 to 7.88 | 0.0999 | 0.0879 | 0.0016 | 0.0006 | 0.0098 |
| 7.88 to 8.32 | 0.0985 | 0.0895 | 0.0011 | 0.0005 | 0.0074 |
| 8.32 to 8.76 | 0.0928 | 0.0864 | 0.0005 | 0.0002 | 0.0056 |
| 8.76 to 9.20 | 0.0779 | 0.0747 | 0.0002 | 0.0001 | 0.0028 |
| 9.20 to 9.64 | 0.0729 | 0.0696 | 0.0003 | 0.0001 | 0.0029 |
| 9.64 to 10.08 | 0.0888 | 0.0847 | 0.0005 | 0.0002 | 0.0034 |
| 10.08 to 10.51 | 0.0631 | 0.0592 | 0.0003 | 0.0001 | 0.0035 |
| 10.51 to 10.95 | 0.0583 | 0.0535 | 0.0002 | 0.0000 | 0.0046 |
| 10.95 to 11.39 | 0.0080 | 0.0076 | 0.0000 | 0.0000 | 0.0004 |
| 11.39 to 11.83 | 0.0167 | 0.0154 | 0.0001 | 0.0000 | 0.0011 |
| 11.83 to 12.27 | 0.0410 | 0.0386 | 0.0001 | 0.0000 | 0.0022 |
| 12.27 to 12.70 | 0.0420 | 0.0403 | 0.0001 | 0.0000 | 0.0016 |
| 12.70 to 13.14 | 0.0269 | 0.0260 | 0.0002 | 0.0000 | 0.0008 |

#### Heat capacity and entropy

With x = hν/kT, a mode adds k·x²eˣ/(eˣ − 1)² to the heat capacity, k[x/(eˣ − 1) − ln(1 − e⁻ˣ)] to the entropy, and hν/2 + kT ln(1 − e⁻ˣ) to the free energy. These are averaged over the mesh, and given per atom. The mean square frequency is 39.32 THz², which corresponds to a Debye temperature of (h/k)·√(5⟨ν²⟩/3) = 389 K.

| T (K) | Free energy (meV) | Energy (meV) | Entropy (k) | Cv (k) | Cv (J/(g K)) |
| --- | --- | --- | --- | --- | --- |
| 0 | 33.95 | 33.95 | 0.0000 | 0.0000 | 0.0000 |
| 30 | 33.77 | 34.39 | 0.2406 | 0.4703 | 0.0533 |
| 40 | 33.49 | 34.89 | 0.4065 | 0.6930 | 0.0785 |
| 50 | 33.06 | 35.58 | 0.5845 | 0.9096 | 0.1031 |
| 75 | 31.30 | 38.08 | 1.0491 | 1.3999 | 0.1586 |
| 100 | 28.55 | 41.54 | 1.5072 | 1.7855 | 0.2023 |
| 125 | 24.83 | 45.70 | 1.9379 | 2.0699 | 0.2345 |
| 150 | 20.22 | 50.40 | 2.3345 | 2.2759 | 0.2579 |
| 200 | 8.62 | 60.82 | 3.0287 | 2.5363 | 0.2874 |
| 250 | −5.72 | 72.09 | 3.6118 | 2.6827 | 0.3040 |
| 300 | −22.38 | 83.86 | 4.1094 | 2.7710 | 0.3140 |
| 350 | −41.04 | 95.93 | 4.5411 | 2.8277 | 0.3204 |
| 400 | −61.44 | 108.20 | 4.9213 | 2.8659 | 0.3247 |
| 450 | −83.38 | 120.61 | 5.2605 | 2.8929 | 0.3278 |
| 500 | −106.72 | 133.12 | 5.5664 | 2.9126 | 0.3300 |
| 600 | −157.05 | 158.34 | 6.0999 | 2.9386 | 0.3329 |
| 700 | −211.62 | 183.73 | 6.5542 | 2.9546 | 0.3348 |
| 800 | −269.84 | 209.24 | 6.9495 | 2.9651 | 0.3359 |
| 900 | −331.27 | 234.83 | 7.2992 | 2.9724 | 0.3368 |
| 1000 | −395.54 | 260.47 | 7.6126 | 2.9776 | 0.3374 |

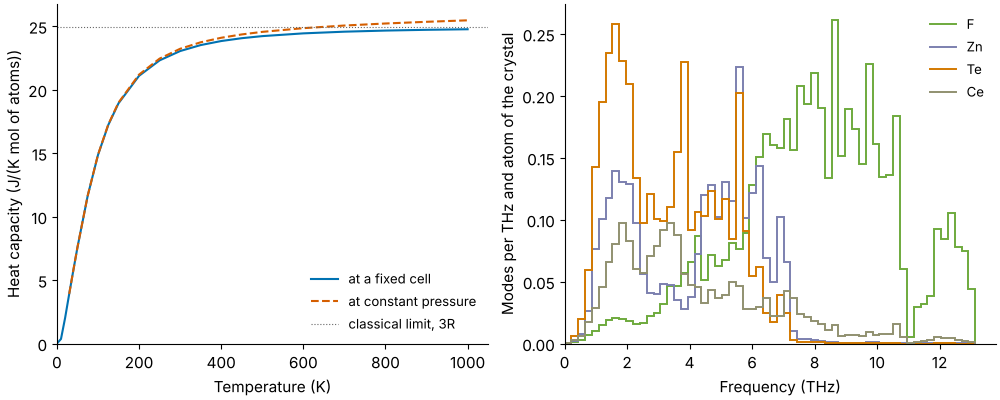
The lattice's heat capacity in S3 (left), and the density of the phonons from which it comes, divided among the elements by their shares of each mode's kinetic energy (right).

#### Stiffness

The cell was strained by ±0.6% in each of the six Voigt directions, with shears as engineering strains, and its atoms were relaxed each time. x, y and z are the Cartesian axes in which the conventional cell's unit vectors are a = (1.000, 0.000, 0.000), b = (0.007, 1.000, 0.000), c = (0.006, 0.401, 0.916). Stresses are in GPa, and positive in tension.

| Strain | xx | yy | zz | yz | xz | xy | Energy (meV/atom) | Largest shift (Å) |
| --- | --- | --- | --- | --- | --- | --- | --- | --- |
| +xx | 0.637 | 0.113 | 0.202 | 0.052 | −0.001 | 0.003 | 0.261 | 0.016 |
| −xx | −0.648 | −0.119 | −0.211 | −0.055 | 0.001 | −0.003 | 0.265 | 0.016 |
| +yy | 0.114 | 0.314 | 0.176 | 0.031 | −0.011 | −0.004 | 0.131 | 0.022 |
| −yy | −0.117 | −0.323 | −0.182 | −0.033 | 0.012 | 0.005 | 0.132 | 0.023 |
| +zz | 0.203 | 0.175 | 0.572 | 0.087 | −0.011 | 0.000 | 0.236 | 0.022 |
| −zz | −0.210 | −0.184 | −0.590 | −0.091 | 0.011 | −0.001 | 0.241 | 0.021 |
| +yz | 0.054 | 0.030 | 0.087 | 0.137 | 0.003 | −0.001 | 0.059 | 0.013 |
| −yz | −0.055 | −0.033 | −0.090 | −0.136 | −0.003 | 0.001 | 0.059 | 0.013 |
| +xz | −0.003 | −0.012 | −0.013 | 0.002 | 0.164 | 0.046 | 0.070 | 0.012 |
| −xz | −0.001 | 0.011 | 0.010 | −0.003 | −0.164 | −0.046 | 0.070 | 0.012 |
| +xy | 0.003 | −0.004 | 0.000 | −0.001 | 0.046 | 0.081 | 0.036 | 0.012 |
| −xy | −0.004 | 0.003 | −0.001 | 0.001 | −0.046 | −0.081 | 0.036 | 0.012 |

Each column of the stiffness is the difference between two such stresses over 0.012. So C₁₁ = (0.637 − (−0.648))/0.012 = 107.0 GPa. Making the matrix symmetric and giving it the relaxed structure's symmetry changes no entry by more than 0.1 GPa.

| C (GPa) | xx | yy | zz | yz | xz | xy |
| --- | --- | --- | --- | --- | --- | --- |
| xx | 107.0 | 19.3 | 34.4 | 9.0 | −0.2 | 0.5 |
| yy | 19.3 | 53.1 | 29.9 | 5.3 | −1.9 | −0.6 |
| zz | 34.4 | 29.9 | 96.9 | 14.8 | −1.9 | 0.1 |
| yz | 9.0 | 5.3 | 14.8 | 22.8 | 0.5 | −0.2 |
| xz | −0.2 | −1.9 | −1.9 | 0.5 | 27.4 | 7.6 |
| xy | 0.5 | −0.6 | 0.1 | −0.2 | 7.6 | 13.6 |

Its least eigenvalue is 10.1 GPa, so it resists every strain. Its inverse is the compliance S, and one over the sum of S's upper left nine entries is the static bulk modulus under even pressure, 38.9 GPa.

#### Grüneisen parameters

The force constants were calculated again in each of the twelve strained cells. A mode with eigenvector e and angular frequency ω then has γᵢ = −⟨e|∂D/∂εᵢ|e⟩/(2ω²) = −∂ln ω/∂εᵢ, where D is the dynamical matrix, and its volume parameter is the mean of γ along x, y and z. The optical modes at Γ are these. Modes within 0.005 THz share their mean. No separate long-range electric term is added to the phonons, so the splitting of longitudinal from transverse optical modes is missing at Γ and rough near it.

| Mode | THz | Mostly | γ xx | γ yy | γ zz | γ volume |
| --- | --- | --- | --- | --- | --- | --- |
| 4 | 0.77 | Ce 36% | 0.22 | 1.02 | 0.39 | 0.54 |
| 5 | 0.89 | Ce 36% | −1.28 | −1.67 | −2.29 | −1.75 |
| 6 | 0.94 | Te 50% | 0.06 | −1.75 | 0.34 | −0.45 |
| 7 | 1.01 | Te 49% | 0.31 | 1.43 | 1.18 | 0.97 |
| 8 | 1.05 | Te 55% | 0.06 | 0.23 | −0.04 | 0.08 |
| 9 | 1.16 | Te 65% | 0.61 | 0.06 | 0.63 | 0.43 |
| 10 | 1.19 | Te 45% | −0.07 | 0.37 | 0.11 | 0.14 |
| 11 | 1.25 | Te 59% | 0.56 | 0.30 | 0.26 | 0.37 |
| 12 | 1.26 | Te 52% | 0.34 | 0.06 | 0.17 | 0.19 |
| 13 | 1.29 | Te 56% | 0.68 | 0.19 | 0.66 | 0.51 |
| 14 | 1.33 | Te 65% | 0.76 | 0.79 | 1.03 | 0.86 |
| 15 | 1.38 | Te 62% | −0.48 | −0.14 | −0.28 | −0.30 |
| 16 | 1.47 | Te 60% | 0.03 | −0.54 | 0.10 | −0.14 |
| 17 | 1.53 | Te 65% | 0.60 | 0.06 | 0.57 | 0.41 |
| 18 | 1.57 | Te 54% | −0.25 | 0.01 | −0.13 | −0.12 |
| 19 | 1.61 | Te 60% | −0.02 | 0.09 | 0.07 | 0.05 |
| 20 | 1.64 | Te 60% | 0.03 | −0.14 | −0.36 | −0.16 |
| 21 | 1.68 | Te 55% | 0.03 | −0.39 | −0.55 | −0.31 |
| 22 | 1.74 | Te 59% | −0.32 | −0.19 | −0.20 | −0.24 |
| 23 | 1.78 | Te 41% | −0.31 | −0.73 | −0.86 | −0.63 |
| 24 | 1.82 | Te 43% | −0.19 | −0.89 | 0.18 | −0.30 |
| 25 | 1.87 | Te 42% | 0.03 | −0.09 | −0.73 | −0.27 |
| 26 | 1.89 | Te 54% | 0.08 | 0.18 | 0.75 | 0.34 |
| 27 | 1.93 | Te 58% | 0.54 | 0.54 | 0.80 | 0.62 |
| 28 | 1.95 | Te 39% | 0.11 | 0.24 | 0.42 | 0.26 |
| 29 | 2.00 | Te 43% | 0.00 | 0.11 | 0.47 | 0.19 |
| 30 | 2.04 | Te 40% | 1.03 | 0.13 | 0.46 | 0.54 |
| 31 | 2.05 | Te 42% | 0.44 | 0.00 | 0.34 | 0.26 |
| 32 | 2.07 | Te 43% | 0.26 | −0.04 | 0.41 | 0.21 |
| 33 | 2.11 | Ce 40% | 1.22 | 0.17 | 0.95 | 0.78 |
| 34 | 2.11 | Ce 56% | 1.35 | 0.28 | 1.02 | 0.88 |
| 35 | 2.14 | Te 55% | −1.36 | 0.24 | 0.29 | −0.27 |
| 36 | 2.21 | Te 49% | 0.42 | 0.86 | 1.03 | 0.77 |
| 37 | 2.22 | Te 45% | 0.44 | 0.23 | 0.07 | 0.25 |
| 38 | 2.29 | Te 43% | 0.41 | 0.24 | 0.18 | 0.28 |
| 39 | 2.35 | Te 46% | −0.18 | 0.79 | 0.97 | 0.53 |
| 40 | 2.41 | Zn 42% | 0.23 | 1.12 | 0.77 | 0.71 |
| 41 | 2.47 | Te 50% | 0.48 | 0.82 | 0.33 | 0.54 |
| 42 | 2.58 | Te 59% | 0.20 | 1.31 | 0.97 | 0.83 |
| 43 | 2.66 | Te 61% | 0.94 | 1.30 | 0.66 | 0.97 |
| 44 | 2.77 | Te 55% | 0.78 | 1.75 | 0.74 | 1.09 |
| 45 | 2.80 | Te 60% | 0.56 | 2.05 | 1.03 | 1.21 |
| 46 | 2.89 | Te 66% | 0.95 | 1.86 | 1.23 | 1.35 |
| 47 | 2.95 | Te 54% | 0.77 | 1.53 | 0.82 | 1.04 |
| 48 | 3.01 | Ce 82% | 1.84 | 0.56 | 1.42 | 1.27 |
| 49 | 3.14 | Te 51% | 0.62 | 1.13 | 0.70 | 0.82 |
| 50 | 3.16 | Te 54% | 0.81 | 1.55 | 0.92 | 1.09 |
| 51 | 3.22 | Te 53% | 1.22 | 1.29 | 0.84 | 1.11 |
| 52 | 3.28 | Te 45% | 0.27 | 1.21 | 1.05 | 0.84 |
| 53 | 3.37 | F 59% | 0.02 | 0.24 | 0.84 | 0.37 |
| 54 | 3.39 | Te 53% | 0.25 | 1.01 | 0.96 | 0.74 |
| 55 | 3.45 | Te 43% | 0.43 | 1.19 | 1.05 | 0.89 |
| 56 | 3.50 | Te 34% | 1.05 | 0.64 | 0.88 | 0.86 |
| 57 | 3.55 | Te 63% | 0.66 | 1.32 | 1.15 | 1.04 |
| 58 | 3.58 | Ce 52% | 0.78 | 0.50 | 0.91 | 0.73 |
| 59 | 3.63 | Te 64% | 1.31 | 1.04 | 1.15 | 1.17 |
| 60 | 3.77 | Ce 42% | 0.92 | 0.49 | 1.45 | 0.95 |
| 61 | 3.78 | Te 73% | 0.79 | 0.36 | 0.73 | 0.62 |
| 62 | 3.83 | Te 43% | 0.78 | 0.80 | 1.45 | 1.01 |
| 63 | 3.86 | Te 54% | 0.56 | 0.52 | 1.17 | 0.75 |
| 64 | 3.88 | Te 47% | 0.71 | 0.57 | 1.06 | 0.78 |
| 65 | 3.92 | Te 77% | 0.95 | 0.81 | 1.10 | 0.95 |
| 66 | 4.00 | F 39% | 0.95 | 0.55 | 1.02 | 0.84 |
| 67 | 4.08 | Te 32% | 1.03 | 0.74 | 0.91 | 0.89 |
| 68 | 4.10 | F 43% | 1.06 | 0.42 | 1.06 | 0.84 |
| 69 | 4.15 | F 56% | 1.00 | 0.40 | 1.58 | 1.00 |
| 70 | 4.19 | Te 49% | 0.94 | 0.73 | 1.20 | 0.96 |
| 71 | 4.27 | Te 40% | 0.85 | 0.52 | 0.77 | 0.72 |
| 72 | 4.32 | Te 46% | 0.44 | 0.48 | 1.02 | 0.65 |
| 73 | 4.34 | F 33% | 0.86 | 0.50 | 0.91 | 0.76 |
| 74 | 4.48 | Zn 47% | 1.33 | 1.41 | 1.46 | 1.40 |
| 75 | 4.48 | Zn 51% | 0.03 | 1.29 | 1.57 | 0.96 |
| 76 | 4.55 | Zn 48% | 0.90 | 0.93 | 1.11 | 0.98 |
| 77 | 4.59 | Zn 35% | 1.47 | 1.02 | 1.10 | 1.20 |
| 78 | 4.64 | Zn 33% | 1.31 | 1.14 | 0.93 | 1.13 |
| 79 | 4.74 | Ce 53% | 1.07 | 0.69 | 1.49 | 1.08 |
| 80 | 4.76 | Te 51% | 2.04 | 1.24 | 1.10 | 1.46 |
| 81 | 4.82 | Te 55% | 1.73 | 1.07 | 1.06 | 1.29 |
| 82 | 4.86 | Te 35% | 1.12 | 0.76 | 0.89 | 0.92 |
| 83 | 4.91 | Zn 39% | 1.33 | 1.06 | 1.57 | 1.32 |
| 84 | 4.97 | Te 34% | 0.73 | 0.59 | 0.73 | 0.68 |
| 85 | 5.02 | Ce 40% | 0.95 | 0.51 | 1.27 | 0.91 |
| 86 | 5.07 | Ce 37% | 0.88 | 0.69 | 1.16 | 0.91 |
| 87 | 5.11 | Zn 42% | 0.96 | 0.96 | 1.41 | 1.11 |
| 88 | 5.14 | Zn 41% | 0.89 | 0.90 | 1.17 | 0.99 |
| 89 | 5.18 | Zn 47% | 0.91 | 0.72 | 1.21 | 0.95 |
| 90 | 5.22 | Te 55% | 0.47 | 0.48 | 0.71 | 0.55 |
| 91 | 5.28 | Zn 57% | 0.96 | 0.76 | 1.38 | 1.04 |
| 92 | 5.30 | Zn 57% | 0.00 | 0.15 | 0.67 | 0.27 |
| 93 | 5.45 | Zn 41% | 1.14 | 1.24 | 1.72 | 1.37 |
| 94 | 5.49 | Te 46% | 1.04 | 0.83 | 1.50 | 1.12 |
| 95 | 5.49 | Zn 50% | 1.02 | 0.94 | 1.87 | 1.28 |
| 96 | 5.54 | Te 39% | 1.18 | 0.70 | 1.67 | 1.18 |
| 97 | 5.55 | Zn 40% | 1.24 | 0.73 | 1.62 | 1.20 |
| 98 | 5.59 | Zn 36% | 1.05 | 1.10 | 1.65 | 1.26 |
| 99 | 5.61 | Zn 47% | 1.07 | 0.97 | 1.41 | 1.15 |
| 100 | 5.65 | Zn 57% | 0.87 | 0.98 | 1.79 | 1.21 |
| 101 | 5.71 | Zn 59% | 0.97 | 1.13 | 1.54 | 1.21 |
| 102 | 5.74 | Te 66% | 1.10 | 0.56 | 0.95 | 0.87 |
| 103 | 5.77 | F 65% | 2.76 | 0.58 | 1.32 | 1.55 |
| 104 | 5.82 | F 77% | 1.79 | 0.85 | 2.18 | 1.61 |
| 105 | 5.87 | F 83% | 2.80 | 0.60 | 1.95 | 1.78 |
| 106 | 5.91 | Zn 56% | 1.17 | 0.82 | 1.14 | 1.04 |
| 107 | 5.98 | Zn 60% | 0.88 | 0.49 | 0.89 | 0.75 |
| 108 | 6.02 | F 68% | 1.62 | 0.85 | 1.99 | 1.48 |
| 109 | 6.06 | Zn 63% | 1.30 | 0.93 | 1.25 | 1.16 |
| 110 | 6.18 | F 40% | 1.39 | 1.40 | 2.12 | 1.64 |
| 111 | 6.22 | F 71% | 1.99 | 0.95 | 2.24 | 1.73 |
| 112 | 6.23 | Zn 61% | 1.27 | 0.81 | 1.55 | 1.21 |
| 113 | 6.24 | Zn 48% | 1.55 | 0.88 | 1.51 | 1.31 |
| 114 | 6.32 | Zn 56% | 1.45 | 0.87 | 0.77 | 1.03 |
| 115 | 6.37 | F 40% | 1.59 | 1.13 | 1.40 | 1.37 |
| 116 | 6.39 | F 63% | 2.67 | 0.59 | 0.65 | 1.31 |
| 117 | 6.46 | F 74% | 2.05 | 0.69 | 1.66 | 1.47 |
| 118 | 6.49 | F 62% | 2.79 | 0.50 | 0.60 | 1.30 |
| 119 | 6.52 | F 67% | 2.68 | 0.49 | 0.77 | 1.31 |
| 120 | 6.62 | F 47% | 1.25 | 1.19 | 1.87 | 1.44 |
| 121 | 6.64 | F 75% | 1.84 | 0.89 | 1.66 | 1.46 |
| 122 | 6.76 | F 53% | 1.08 | 1.27 | 2.47 | 1.61 |
| 123 | 6.78 | F 57% | 1.49 | 0.59 | 1.43 | 1.17 |
| 124 | 6.83 | F 65% | 2.18 | 0.69 | 1.12 | 1.33 |
| 125 | 6.88 | Zn 51% | 1.02 | 0.28 | 0.89 | 0.73 |
| 126 | 6.90 | F 54% | 2.05 | 0.37 | 0.44 | 0.95 |
| 127 | 7.01 | F 72% | 1.83 | 0.99 | 1.79 | 1.54 |
| 128 | 7.07 | F 57% | 1.36 | 0.58 | 1.69 | 1.21 |
| 129 | 7.11 | F 47% | 1.41 | 0.47 | 0.80 | 0.89 |
| 130 | 7.18 | F 69% | 1.57 | 0.54 | 1.29 | 1.13 |
| 131 | 7.20 | F 44% | 1.12 | 0.50 | 1.35 | 0.99 |
| 132 | 7.37 | F 81% | 1.59 | 1.07 | 1.82 | 1.49 |
| 133 | 7.40 | F 91% | 1.35 | 0.83 | 2.21 | 1.46 |
| 134 | 7.43 | F 87% | 2.18 | 0.76 | 1.84 | 1.59 |
| 135 | 7.58 | F 88% | 1.08 | 0.76 | 2.04 | 1.29 |
| 136 | 7.70 | F 92% | 1.88 | 0.58 | 1.55 | 1.34 |
| 137 | 7.72 | F 86% | 1.90 | 0.43 | 1.54 | 1.29 |
| 138 | 7.81 | F 86% | 1.60 | 0.54 | 1.17 | 1.10 |
| 139 | 7.85 | F 81% | 1.40 | 0.42 | 1.47 | 1.10 |
| 140 | 8.03 | F 89% | 1.79 | 0.81 | 1.48 | 1.36 |
| 141 | 8.10 | F 92% | 1.34 | 0.72 | 1.71 | 1.26 |
| 142 | 8.12 | F 94% | 2.16 | 0.62 | 1.32 | 1.37 |
| 143 | 8.25 | F 95% | 2.30 | 0.47 | 1.44 | 1.40 |
| 144 | 8.38 | F 84% | 1.75 | 0.22 | 0.79 | 0.92 |
| 145 | 8.40 | F 89% | 1.89 | 0.38 | 1.05 | 1.11 |
| 146 | 8.47 | F 94% | 1.66 | 0.47 | 1.02 | 1.05 |
| 147 | 8.55 | F 94% | 1.56 | 0.46 | 1.18 | 1.07 |
| 148 | 8.61 | F 94% | 1.46 | 0.40 | 1.17 | 1.01 |
| 149 | 8.68 | F 95% | 1.38 | 0.41 | 1.25 | 1.01 |
| 150 | 8.72 | F 91% | 1.99 | 0.40 | 1.23 | 1.20 |
| 151 | 8.75 | F 91% | 1.38 | 0.62 | 1.49 | 1.17 |
| 152 | 8.81 | F 94% | 1.58 | 0.37 | 1.28 | 1.08 |
| 153 | 8.89 | F 95% | 1.23 | 0.57 | 1.35 | 1.05 |
| 154 | 8.94 | F 94% | 1.74 | 0.46 | 0.89 | 1.03 |
| 155 | 9.00 | F 95% | 1.08 | 0.31 | 1.05 | 0.81 |
| 156 | 9.02 | F 95% | 1.67 | 0.15 | 0.86 | 0.89 |
| 157 | 9.15 | F 98% | 0.46 | 0.32 | 1.32 | 0.70 |
| 158 | 9.28 | F 97% | 0.62 | 0.45 | 1.10 | 0.72 |
| 159 | 9.40 | F 97% | 0.55 | 0.41 | 1.08 | 0.68 |
| 160 | 9.47 | F 94% | 0.85 | 1.13 | 0.92 | 0.97 |
| 161 | 9.60 | F 97% | 0.74 | 0.70 | 0.96 | 0.80 |
| 162 | 9.64 | F 92% | 1.12 | 0.61 | 0.72 | 0.82 |
| 163 | 9.71 | F 97% | 0.94 | 0.48 | 0.86 | 0.76 |
| 164 | 9.81 | F 94% | 1.40 | 0.48 | 0.74 | 0.88 |
| 165 | 9.90 | F 98% | 0.61 | 0.38 | 0.88 | 0.62 |
| 166 | 10.05 | F 94% | 0.61 | 0.98 | 0.55 | 0.71 |
| 167 | 10.09 | F 96% | 0.63 | 0.89 | 0.55 | 0.69 |
| 168 | 10.41 | F 94% | 0.79 | 0.53 | 0.69 | 0.67 |
| 169 | 10.46 | F 93% | 0.34 | 0.97 | 0.84 | 0.72 |
| 170 | 10.59 | F 96% | 1.78 | 0.12 | 0.48 | 0.79 |
| 171 | 10.73 | F 92% | 0.74 | 0.41 | 0.77 | 0.64 |
| 172 | 10.87 | F 93% | 0.53 | 0.31 | 0.82 | 0.55 |
| 173 | 11.28 | F 96% | 0.33 | 0.46 | 0.70 | 0.50 |
| 174 | 11.67 | F 91% | 0.89 | 0.29 | 0.91 | 0.70 |
| 175 | 11.95 | F 92% | 0.77 | 0.35 | 0.87 | 0.67 |
| 176 | 12.37 | F 96% | 1.04 | 0.19 | 0.62 | 0.62 |
| 177 | 12.39 | F 97% | 1.14 | 0.16 | 0.68 | 0.66 |
| 178 | 12.72 | F 98% | 1.36 | 0.19 | 0.53 | 0.69 |
| 179 | 12.78 | F 98% | 1.37 | 0.16 | 0.51 | 0.68 |
| 180 | 12.99 | F 98% | 1.52 | 0.27 | 0.43 | 0.74 |

Over the whole mesh, with the branches numbered by frequency at each wave vector:

| Branch | Range (THz) | Mean γ | Its standard deviation | Heat capacity at 300 K (k) | Mostly |
| --- | --- | --- | --- | --- | --- |
| 1 | 0.16 to 0.96 | −0.02 | 0.46 | 0.999 | Te 55% |
| 2 | 0.22 to 1.00 | 0.44 | 0.42 | 0.999 | Te 59% |
| 3 | 0.38 to 1.03 | 0.10 | 0.47 | 0.998 | Te 55% |
| 4 | 0.73 to 1.08 | 0.02 | 0.47 | 0.998 | Te 54% |
| 5 | 0.83 to 1.17 | −0.11 | 0.48 | 0.998 | Te 55% |
| 6 | 0.91 to 1.22 | −0.19 | 0.50 | 0.997 | Te 54% |
| 7 | 0.99 to 1.26 | 0.02 | 0.40 | 0.997 | Te 53% |
| 8 | 1.04 to 1.29 | 0.04 | 0.41 | 0.997 | Te 53% |
| 9 | 1.12 to 1.33 | 0.16 | 0.37 | 0.997 | Te 56% |
| 10 | 1.18 to 1.37 | 0.09 | 0.34 | 0.996 | Te 53% |
| 11 | 1.21 to 1.40 | 0.02 | 0.31 | 0.996 | Te 55% |
| 12 | 1.26 to 1.43 | −0.02 | 0.31 | 0.996 | Te 53% |
| 13 | 1.29 to 1.47 | −0.07 | 0.29 | 0.996 | Te 52% |
| 14 | 1.33 to 1.50 | −0.03 | 0.30 | 0.996 | Te 54% |
| 15 | 1.38 to 1.54 | −0.05 | 0.24 | 0.995 | Te 54% |
| 16 | 1.47 to 1.58 | −0.07 | 0.27 | 0.995 | Te 53% |
| 17 | 1.51 to 1.61 | −0.05 | 0.26 | 0.995 | Te 54% |
| 18 | 1.54 to 1.64 | −0.08 | 0.21 | 0.995 | Te 53% |
| 19 | 1.58 to 1.66 | −0.07 | 0.23 | 0.994 | Te 52% |
| 20 | 1.61 to 1.69 | −0.09 | 0.22 | 0.994 | Te 52% |
| 21 | 1.65 to 1.72 | −0.05 | 0.23 | 0.994 | Te 50% |
| 22 | 1.69 to 1.75 | −0.02 | 0.17 | 0.994 | Te 50% |
| 23 | 1.71 to 1.79 | 0.01 | 0.20 | 0.993 | Te 49% |
| 24 | 1.74 to 1.83 | 0.09 | 0.21 | 0.993 | Te 49% |
| 25 | 1.79 to 1.87 | 0.11 | 0.20 | 0.993 | Te 48% |
| 26 | 1.83 to 1.90 | 0.17 | 0.17 | 0.993 | Te 48% |
| 27 | 1.87 to 1.93 | 0.20 | 0.16 | 0.992 | Te 47% |
| 28 | 1.90 to 1.97 | 0.23 | 0.19 | 0.992 | Te 48% |
| 29 | 1.93 to 2.01 | 0.18 | 0.18 | 0.992 | Te 46% |
| 30 | 1.96 to 2.04 | 0.22 | 0.21 | 0.992 | Te 47% |
| 31 | 1.98 to 2.07 | 0.26 | 0.16 | 0.991 | Te 47% |
| 32 | 2.03 to 2.10 | 0.30 | 0.18 | 0.991 | Te 48% |
| 33 | 2.07 to 2.18 | 0.41 | 0.25 | 0.991 | Te 48% |
| 34 | 2.10 to 2.23 | 0.40 | 0.30 | 0.990 | Te 48% |
| 35 | 2.13 to 2.30 | 0.47 | 0.28 | 0.990 | Te 47% |
| 36 | 2.16 to 2.35 | 0.58 | 0.27 | 0.989 | Te 45% |
| 37 | 2.23 to 2.40 | 0.59 | 0.36 | 0.989 | Te 41% |
| 38 | 2.26 to 2.49 | 0.73 | 0.28 | 0.988 | Te 42% |
| 39 | 2.31 to 2.54 | 0.77 | 0.29 | 0.988 | Te 43% |
| 40 | 2.37 to 2.58 | 0.88 | 0.18 | 0.987 | Te 48% |
| 41 | 2.43 to 2.67 | 0.86 | 0.13 | 0.986 | Te 42% |
| 42 | 2.50 to 2.79 | 0.94 | 0.13 | 0.985 | Te 38% |
| 43 | 2.55 to 2.83 | 0.97 | 0.16 | 0.985 | Te 45% |
| 44 | 2.68 to 2.88 | 1.07 | 0.13 | 0.984 | Te 52% |
| 45 | 2.73 to 2.92 | 1.17 | 0.17 | 0.983 | Te 46% |
| 46 | 2.80 to 2.97 | 1.18 | 0.16 | 0.982 | Te 46% |
| 47 | 2.86 to 3.02 | 1.12 | 0.17 | 0.982 | Te 39% |
| 48 | 2.94 to 3.07 | 0.93 | 0.16 | 0.981 | Te 41% |
| 49 | 3.03 to 3.14 | 0.96 | 0.11 | 0.980 | Te 40% |
| 50 | 3.10 to 3.22 | 1.02 | 0.12 | 0.979 | Te 37% |
| 51 | 3.16 to 3.27 | 0.95 | 0.15 | 0.978 | Te 37% |
| 52 | 3.20 to 3.33 | 0.88 | 0.11 | 0.977 | Te 35% |
| 53 | 3.25 to 3.43 | 0.87 | 0.13 | 0.977 | Te 35% |
| 54 | 3.29 to 3.48 | 0.92 | 0.09 | 0.976 | Te 36% |
| 55 | 3.32 to 3.51 | 0.88 | 0.09 | 0.975 | Te 36% |
| 56 | 3.42 to 3.56 | 0.93 | 0.09 | 0.974 | Te 41% |
| 57 | 3.48 to 3.58 | 0.88 | 0.11 | 0.974 | Te 38% |
| 58 | 3.54 to 3.67 | 0.94 | 0.11 | 0.973 | Te 45% |
| 59 | 3.60 to 3.71 | 0.94 | 0.10 | 0.972 | Te 52% |
| 60 | 3.65 to 3.76 | 0.98 | 0.09 | 0.971 | Te 59% |
| 61 | 3.68 to 3.81 | 0.88 | 0.16 | 0.970 | Te 60% |
| 62 | 3.74 to 3.84 | 0.82 | 0.13 | 0.970 | Te 61% |
| 63 | 3.77 to 3.88 | 0.79 | 0.09 | 0.969 | Te 62% |
| 64 | 3.81 to 3.93 | 0.81 | 0.11 | 0.968 | Te 65% |
| 65 | 3.86 to 3.99 | 0.87 | 0.10 | 0.968 | Te 54% |
| 66 | 3.92 to 4.05 | 0.88 | 0.09 | 0.967 | Te 45% |
| 67 | 4.01 to 4.15 | 0.87 | 0.10 | 0.966 | Te 35% |
| 68 | 4.08 to 4.19 | 0.90 | 0.06 | 0.964 | Te 39% |
| 69 | 4.14 to 4.26 | 0.93 | 0.07 | 0.963 | F 38% |
| 70 | 4.19 to 4.34 | 0.91 | 0.06 | 0.962 | F 31% |
| 71 | 4.26 to 4.39 | 0.87 | 0.13 | 0.961 | Te 33% |
| 72 | 4.31 to 4.43 | 0.86 | 0.12 | 0.960 | Te 35% |
| 73 | 4.34 to 4.52 | 0.93 | 0.12 | 0.959 | Te 36% |
| 74 | 4.44 to 4.56 | 1.01 | 0.12 | 0.958 | Zn 39% |
| 75 | 4.48 to 4.58 | 0.98 | 0.10 | 0.957 | Zn 46% |
| 76 | 4.50 to 4.64 | 1.02 | 0.14 | 0.957 | Zn 36% |
| 77 | 4.55 to 4.67 | 1.11 | 0.10 | 0.956 | Zn 36% |
| 78 | 4.58 to 4.72 | 1.24 | 0.18 | 0.955 | Zn 34% |
| 79 | 4.68 to 4.77 | 1.24 | 0.22 | 0.954 | Zn 35% |
| 80 | 4.71 to 4.79 | 1.36 | 0.17 | 0.953 | Te 40% |
| 81 | 4.77 to 4.85 | 1.27 | 0.21 | 0.952 | Zn 35% |
| 82 | 4.82 to 4.90 | 1.16 | 0.16 | 0.951 | Te 35% |
| 83 | 4.87 to 4.94 | 0.99 | 0.12 | 0.950 | Te 35% |
| 84 | 4.92 to 5.00 | 1.01 | 0.18 | 0.949 | Zn 36% |
| 85 | 4.95 to 5.06 | 1.07 | 0.09 | 0.948 | Zn 30% |
| 86 | 5.01 to 5.14 | 1.14 | 0.13 | 0.946 | Zn 38% |
| 87 | 5.09 to 5.19 | 1.05 | 0.18 | 0.946 | Zn 40% |
| 88 | 5.13 to 5.22 | 0.90 | 0.18 | 0.945 | Zn 36% |
| 89 | 5.18 to 5.25 | 0.81 | 0.16 | 0.944 | Te 40% |
| 90 | 5.22 to 5.32 | 0.83 | 0.15 | 0.943 | Zn 36% |
| 91 | 5.28 to 5.34 | 0.92 | 0.21 | 0.942 | Zn 44% |
| 92 | 5.31 to 5.40 | 0.89 | 0.30 | 0.941 | Zn 31% |
| 93 | 5.38 to 5.47 | 1.10 | 0.26 | 0.940 | F 32% |
| 94 | 5.43 to 5.52 | 1.05 | 0.21 | 0.939 | Zn 39% |
| 95 | 5.46 to 5.53 | 1.10 | 0.11 | 0.938 | Zn 42% |
| 96 | 5.50 to 5.56 | 1.04 | 0.18 | 0.937 | Zn 46% |
| 97 | 5.53 to 5.59 | 1.06 | 0.12 | 0.937 | Zn 39% |
| 98 | 5.57 to 5.63 | 1.11 | 0.16 | 0.936 | Zn 40% |
| 99 | 5.59 to 5.65 | 1.08 | 0.10 | 0.935 | Te 41% |
| 100 | 5.61 to 5.69 | 1.08 | 0.11 | 0.935 | Zn 39% |
| 101 | 5.64 to 5.74 | 1.11 | 0.11 | 0.934 | Zn 39% |
| 102 | 5.66 to 5.76 | 1.03 | 0.16 | 0.933 | Te 41% |
| 103 | 5.68 to 5.82 | 1.10 | 0.22 | 0.932 | Te 35% |
| 104 | 5.70 to 5.88 | 1.19 | 0.32 | 0.931 | F 43% |
| 105 | 5.76 to 5.93 | 0.97 | 0.27 | 0.930 | Zn 42% |
| 106 | 5.82 to 5.98 | 1.27 | 0.33 | 0.928 | F 45% |
| 107 | 5.95 to 6.02 | 1.35 | 0.36 | 0.927 | F 39% |
| 108 | 6.00 to 6.08 | 1.40 | 0.15 | 0.926 | F 41% |
| 109 | 6.05 to 6.10 | 1.35 | 0.20 | 0.925 | Zn 44% |
| 110 | 6.09 to 6.19 | 1.45 | 0.14 | 0.923 | F 43% |
| 111 | 6.19 to 6.22 | 1.31 | 0.14 | 0.922 | Zn 50% |
| 112 | 6.21 to 6.25 | 1.43 | 0.10 | 0.921 | Zn 40% |
| 113 | 6.23 to 6.31 | 1.47 | 0.20 | 0.920 | F 47% |
| 114 | 6.25 to 6.35 | 1.37 | 0.15 | 0.919 | F 40% |
| 115 | 6.33 to 6.41 | 1.41 | 0.17 | 0.918 | F 47% |
| 116 | 6.36 to 6.43 | 1.28 | 0.12 | 0.917 | Zn 40% |
| 117 | 6.40 to 6.49 | 1.49 | 0.11 | 0.916 | F 60% |
| 118 | 6.45 to 6.58 | 1.58 | 0.25 | 0.914 | F 70% |
| 119 | 6.51 to 6.63 | 1.44 | 0.21 | 0.913 | F 64% |
| 120 | 6.61 to 6.69 | 1.47 | 0.12 | 0.911 | F 61% |
| 121 | 6.64 to 6.75 | 1.53 | 0.16 | 0.909 | F 70% |
| 122 | 6.73 to 6.80 | 1.46 | 0.15 | 0.908 | F 63% |
| 123 | 6.79 to 6.85 | 1.28 | 0.21 | 0.906 | F 54% |
| 124 | 6.84 to 6.91 | 0.95 | 0.19 | 0.905 | Zn 44% |
| 125 | 6.86 to 6.96 | 1.00 | 0.25 | 0.904 | F 41% |
| 126 | 6.91 to 7.02 | 1.27 | 0.20 | 0.902 | F 62% |
| 127 | 7.00 to 7.08 | 1.13 | 0.23 | 0.901 | F 50% |
| 128 | 7.06 to 7.11 | 1.12 | 0.21 | 0.900 | F 54% |
| 129 | 7.09 to 7.18 | 1.15 | 0.18 | 0.898 | F 59% |
| 130 | 7.14 to 7.23 | 1.24 | 0.12 | 0.897 | F 67% |
| 131 | 7.20 to 7.32 | 1.22 | 0.14 | 0.895 | F 68% |
| 132 | 7.28 to 7.38 | 1.27 | 0.16 | 0.893 | F 77% |
| 133 | 7.35 to 7.50 | 1.31 | 0.16 | 0.890 | F 81% |
| 134 | 7.44 to 7.57 | 1.27 | 0.11 | 0.887 | F 88% |
| 135 | 7.57 to 7.67 | 1.18 | 0.09 | 0.885 | F 88% |
| 136 | 7.60 to 7.73 | 1.23 | 0.06 | 0.884 | F 88% |
| 137 | 7.64 to 7.78 | 1.17 | 0.13 | 0.882 | F 87% |
| 138 | 7.74 to 7.89 | 1.15 | 0.10 | 0.880 | F 87% |
| 139 | 7.77 to 7.97 | 1.16 | 0.08 | 0.878 | F 90% |
| 140 | 7.86 to 8.02 | 1.16 | 0.13 | 0.876 | F 91% |
| 141 | 7.91 to 8.10 | 1.15 | 0.11 | 0.874 | F 90% |
| 142 | 7.99 to 8.17 | 1.14 | 0.09 | 0.872 | F 91% |
| 143 | 8.04 to 8.30 | 1.18 | 0.13 | 0.870 | F 92% |
| 144 | 8.08 to 8.39 | 1.16 | 0.05 | 0.867 | F 92% |
| 145 | 8.15 to 8.46 | 1.13 | 0.06 | 0.865 | F 92% |
| 146 | 8.17 to 8.54 | 0.96 | 0.09 | 0.863 | F 87% |
| 147 | 8.48 to 8.61 | 1.08 | 0.08 | 0.858 | F 94% |
| 148 | 8.58 to 8.66 | 1.03 | 0.03 | 0.856 | F 94% |
| 149 | 8.61 to 8.71 | 1.01 | 0.06 | 0.855 | F 94% |
| 150 | 8.70 to 8.76 | 0.98 | 0.10 | 0.852 | F 95% |
| 151 | 8.74 to 8.88 | 0.96 | 0.07 | 0.850 | F 96% |
| 152 | 8.81 to 8.94 | 0.93 | 0.06 | 0.848 | F 95% |
| 153 | 8.88 to 9.08 | 0.82 | 0.14 | 0.844 | F 96% |
| 154 | 8.95 to 9.14 | 0.77 | 0.11 | 0.841 | F 96% |
| 155 | 9.00 to 9.28 | 0.82 | 0.07 | 0.838 | F 96% |
| 156 | 9.05 to 9.37 | 0.82 | 0.08 | 0.836 | F 96% |
| 157 | 9.14 to 9.58 | 0.88 | 0.08 | 0.833 | F 96% |
| 158 | 9.26 to 9.65 | 0.87 | 0.11 | 0.830 | F 95% |
| 159 | 9.39 to 9.72 | 0.82 | 0.11 | 0.827 | F 95% |
| 160 | 9.48 to 9.77 | 0.88 | 0.05 | 0.823 | F 95% |
| 161 | 9.58 to 9.82 | 0.85 | 0.03 | 0.821 | F 95% |
| 162 | 9.62 to 9.86 | 0.83 | 0.03 | 0.819 | F 96% |
| 163 | 9.71 to 10.02 | 0.86 | 0.05 | 0.816 | F 95% |
| 164 | 9.82 to 10.10 | 0.87 | 0.07 | 0.813 | F 95% |
| 165 | 9.90 to 10.20 | 0.82 | 0.06 | 0.809 | F 95% |
| 166 | 9.98 to 10.29 | 0.77 | 0.05 | 0.806 | F 93% |
| 167 | 10.10 to 10.34 | 0.78 | 0.05 | 0.803 | F 94% |
| 168 | 10.36 to 10.43 | 0.78 | 0.10 | 0.798 | F 95% |
| 169 | 10.45 to 10.56 | 0.71 | 0.05 | 0.794 | F 92% |
| 170 | 10.55 to 10.64 | 0.74 | 0.06 | 0.792 | F 92% |
| 171 | 10.65 to 10.76 | 0.65 | 0.02 | 0.788 | F 91% |
| 172 | 10.71 to 11.06 | 0.65 | 0.04 | 0.784 | F 92% |
| 173 | 11.21 to 11.90 | 0.60 | 0.07 | 0.758 | F 95% |
| 174 | 11.41 to 11.99 | 0.69 | 0.02 | 0.751 | F 93% |
| 175 | 11.96 to 12.09 | 0.67 | 0.02 | 0.741 | F 94% |
| 176 | 12.12 to 12.38 | 0.66 | 0.02 | 0.733 | F 94% |
| 177 | 12.23 to 12.44 | 0.65 | 0.02 | 0.731 | F 96% |
| 178 | 12.40 to 12.72 | 0.68 | 0.01 | 0.722 | F 97% |
| 179 | 12.58 to 12.83 | 0.69 | 0.01 | 0.716 | F 96% |
| 180 | 12.78 to 13.14 | 0.75 | 0.01 | 0.708 | F 96% |

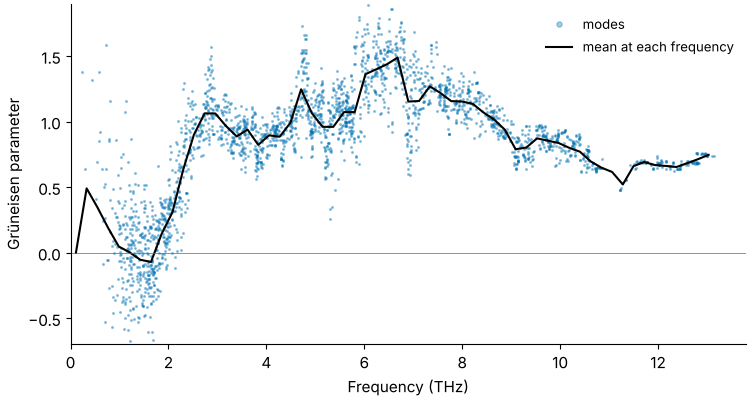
The volume Grüneisen parameters of 2,500 modes of S3 picked at random from the mesh, of which 11 lie outside the plot. A positive one softens as the crystal swells. Modes with a negative one hold 8.3% of the heat capacity at 300 K.

#### Expansion to first order

Warming at a fixed cell builds up a thermal pressure, positive in compression, whose slope with temperature is Σ c·γᵢ/V over the modes, where c is a mode's heat capacity. Letting the cell yield turns that into α = S·Σ c·γ/V. At 300 K, Cv = 2.7710 k per atom and V = 21.619 Å³ per atom, so Cv/V = 1.7697 MPa/K.

| Direction | γ, weighted by heat capacity | Thermal pressure's slope (MPa/K) | α (10⁻⁶/K) |
| --- | --- | --- | --- |
| xx | 0.929 | 1.644 | 10.19 |
| yy | 0.584 | 1.033 | 9.53 |
| zz | 0.969 | 1.716 | 11.74 |
| yz | 0.129 | 0.229 | −3.82 |
| xz | −0.020 | −0.036 | 0.44 |
| xy | −0.001 | −0.002 | −0.48 |

The first three add up to a volume coefficient of 31.5×10⁻⁶/K, and the shears are engineering strains. The tensor's principal values are 8.4, 10.2, 12.9×10⁻⁶/K. Zero-point motion alone swells the static cell by 0.48% in volume. The heat capacity at constant pressure adds T·V·α·C·α, which is 0.0215 k per atom at 300 K.

| T (K) | γ = αBV/Cv | α along a (10⁻⁶/K) | along b | along c | α volume | Volume over the static one (%) | Cp (J/(K mol of atoms)) |
| --- | --- | --- | --- | --- | --- | --- | --- |
| 30 | 0.302 | −0.02 | 0.71 | 0.35 | 2.33 | 0.485 | 3.911 |
| 40 | 0.407 | 0.47 | 1.77 | 0.83 | 4.63 | 0.489 | 5.762 |
| 50 | 0.487 | 1.15 | 2.87 | 1.51 | 7.27 | 0.495 | 7.564 |
| 75 | 0.599 | 3.18 | 5.11 | 3.53 | 13.77 | 0.521 | 11.647 |
| 100 | 0.646 | 5.04 | 6.58 | 5.34 | 18.93 | 0.562 | 14.865 |
| 125 | 0.667 | 6.49 | 7.54 | 6.70 | 22.67 | 0.615 | 17.247 |
| 150 | 0.677 | 7.56 | 8.17 | 7.68 | 25.31 | 0.675 | 18.979 |
| 200 | 0.686 | 8.94 | 8.91 | 8.90 | 28.58 | 0.810 | 21.185 |
| 250 | 0.690 | 9.72 | 9.30 | 9.58 | 30.39 | 0.958 | 22.444 |
| 300 | 0.691 | 10.19 | 9.52 | 9.98 | 31.46 | 1.113 | 23.219 |
| 350 | 0.692 | 10.50 | 9.66 | 10.24 | 32.15 | 1.272 | 23.729 |
| 400 | 0.693 | 10.70 | 9.76 | 10.42 | 32.61 | 1.434 | 24.087 |
| 450 | 0.693 | 10.85 | 9.82 | 10.54 | 32.93 | 1.598 | 24.349 |
| 500 | 0.693 | 10.95 | 9.87 | 10.63 | 33.17 | 1.763 | 24.551 |
| 600 | 0.694 | 11.10 | 9.93 | 10.74 | 33.48 | 2.097 | 24.843 |
| 700 | 0.694 | 11.18 | 9.97 | 10.81 | 33.67 | 2.433 | 25.050 |
| 800 | 0.694 | 11.24 | 10.00 | 10.86 | 33.79 | 2.770 | 25.211 |
| 900 | 0.694 | 11.28 | 10.01 | 10.89 | 33.88 | 3.108 | 25.344 |
| 1000 | 0.694 | 11.31 | 10.03 | 10.92 | 33.94 | 3.447 | 25.460 |

Under 30 K the mesh is too coarse for the few modes that count.

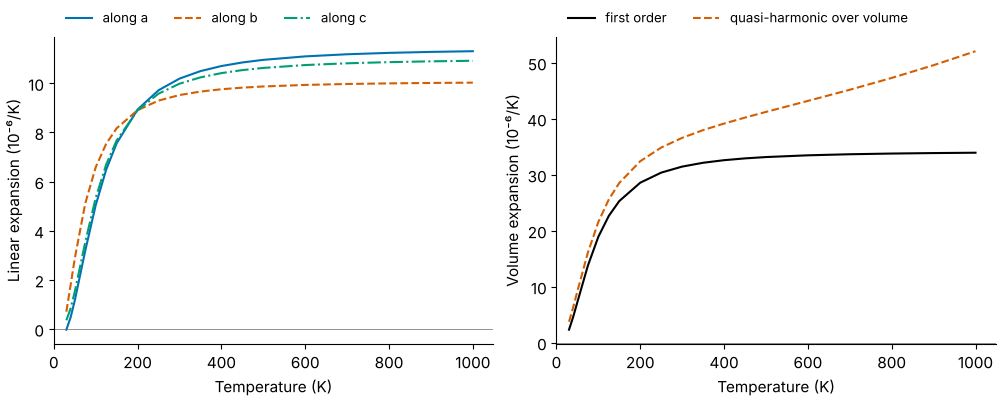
The coefficients of thermal expansion of S3, along the conventional cell's axes to first order (left) and of its volume (right). The quasi-harmonic curve ends where its least free energy leaves the volumes in the fit, or at 1,000 K.

#### The quasi-harmonic approximation over volume

At each of these volumes the cell's shape and the atoms were relaxed in the static potential, and the phonons were calculated again. Energies are in meV per atom, the static one being measured from the static minimum.

| Change (%) | Volume (Å³/atom) | Static energy | Static pressure (GPa) | Lowest mode (THz) | Mean (THz) | Phonons' free energy at 0 K | 300 K | 600 K | 900 K | In the fit |
| --- | --- | --- | --- | --- | --- | --- | --- | --- | --- | --- |
| −3.5 | 20.862 | 3.40 | 1.490 | 0.17 | 5.621 | 34.87 | −20.31 | −153.18 | −325.52 | yes |
| −2.0 | 21.186 | 1.08 | 0.814 | 0.17 | 5.556 | 34.46 | −21.24 | −154.91 | −328.09 | yes |
| −1.0 | 21.402 | 0.27 | 0.395 | 0.16 | 5.513 | 34.20 | −21.85 | −156.07 | −329.80 | yes |
| 0.0 | 21.619 | 0.00 | 0.000 | 0.16 | 5.474 | 33.95 | −22.38 | −157.05 | −331.27 | yes |
| 1.0 | 21.835 | 0.26 | −0.378 | 0.16 | 5.433 | 33.70 | −22.99 | −158.20 | −332.97 | yes |
| 2.0 | 22.051 | 1.01 | −0.732 | 0.16 | 5.392 | 33.45 | −23.62 | −159.40 | −334.75 | yes |
| 3.5 | 22.375 | 3.00 | −1.222 | 0.15 | 5.333 | 33.08 | −24.57 | −161.21 | −337.44 | yes |
| 5.0 | 22.700 | 5.92 | −1.663 | 0.15 | 5.275 | 32.72 | −25.55 | −163.07 | −340.21 | yes |
| 7.0 | 23.132 | 11.12 | −2.177 | 0.15 | 5.201 | 32.26 | −26.83 | −165.54 | −343.88 | yes |
| 9.5 | 23.672 | 19.39 | −2.700 | 0.14 | 5.115 | 31.73 | −28.44 | −168.64 | −348.50 | yes |

The static energy is fitted by a third-order Birch–Murnaghan curve, which gives the calculated pressures within 0.03 GPa, and the phonons' free energy by a parabola, which misses it at 300 K by at most 0.044 meV per atom. Their sum F is least at the equilibrium volume. There B = V·∂²F/∂V², α = (∂s/∂V)/B with s the entropy, and Cp = Cv + T·V·B·α².

| T (K) | Volume (Å³/atom) | B (GPa) | α volume (10⁻⁶/K) | The same to first order | Cp (J/(K mol of atoms)) |
| --- | --- | --- | --- | --- | --- |
| 0 | 21.7198 | 38.0 | 0.0 | 0.0 | 0.000 |
| 50 | 21.7233 | 37.9 | 9.2 | 7.3 | 7.602 |
| 75 | 21.7304 | 37.7 | 16.1 | 13.8 | 11.698 |
| 100 | 21.7409 | 37.5 | 21.6 | 18.9 | 14.921 |
| 125 | 21.7536 | 37.3 | 25.6 | 22.7 | 17.301 |
| 150 | 21.7683 | 37.1 | 28.5 | 25.3 | 19.030 |
| 200 | 21.8013 | 36.7 | 32.4 | 28.6 | 21.230 |
| 250 | 21.8386 | 36.2 | 34.9 | 30.4 | 22.485 |
| 300 | 21.8772 | 35.7 | 36.6 | 31.5 | 23.259 |
| 350 | 21.9187 | 35.2 | 38.0 | 32.1 | 23.772 |
| 400 | 21.9608 | 34.7 | 39.2 | 32.6 | 24.134 |
| 450 | 22.0044 | 34.1 | 40.2 | 32.9 | 24.404 |
| 500 | 22.0494 | 33.6 | 41.2 | 33.2 | 24.616 |
| 600 | 22.1428 | 32.6 | 43.2 | 33.5 | 24.936 |
| 700 | 22.2405 | 31.5 | 45.2 | 33.7 | 25.184 |
| 800 | 22.3437 | 30.4 | 47.3 | 33.8 | 25.398 |
| 900 | 22.4519 | 29.3 | 49.6 | 33.9 | 25.600 |
| 1000 | 22.5665 | 28.1 | 52.1 | 33.9 | 25.803 |

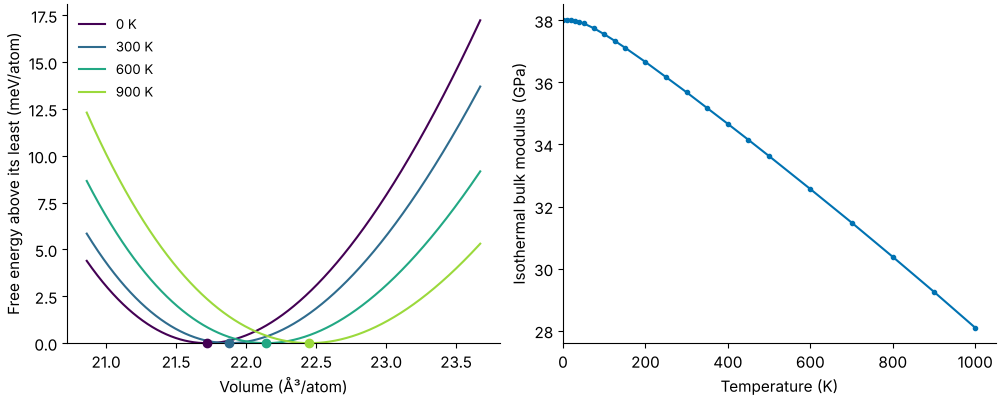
The fitted quasi-harmonic free energy of S3 against volume, each curve measured from its own lowest value, with a dot on each minimum that lies inside the range (left). The bulk modulus is the curvature at the minimum (right).

#### Error bars

The first-order calculation was repeated with a supercell of 840 atoms, a mesh of 8×4×4 and strains of ±1.0%. Its lowest mode is 0.25 THz. At 300 K the two runs give the following.

| Run | α along a (10⁻⁶/K) | along b | along c | α volume | γ = αBV/Cv | Static B (GPa) | Cp (J/(K mol of atoms)) | Entropy (J/(K mol of atoms)) |
| --- | --- | --- | --- | --- | --- | --- | --- | --- |
| Main | 10.19 | 9.52 | 9.98 | 31.46 | 0.69 | 38.88 | 23.22 | 34.17 |
| Repeated | 10.26 | 11.36 | 10.29 | 32.47 | 0.71 | 38.76 | 23.23 | 34.17 |

The fit over volume was repeated without an outer volume.

| Fit | B (GPa) | α volume (10⁻⁶/K) |
| --- | --- | --- |
| All volumes | 35.68 | 36.60 |
| Without the smallest | 35.94 | 36.12 |
| Without the largest | 35.55 | 36.77 |

| Value | Source | Arithmetic | Change |
| --- | --- | --- | --- |
| Volume expansion, first order (10⁻⁶/K) | supercell, mesh and strain | 32.47 − 31.46 | 1.01 |
| Volume expansion, first order (10⁻⁶/K) | the two theories | 36.60 − 31.46 | 5.14 |
| Volume expansion, quasi-harmonic over volume (10⁻⁶/K) | the two theories | 31.46 − 36.60 | −5.14 |
| Volume expansion, quasi-harmonic over volume (10⁻⁶/K) | the fit's range | 36.12 − 36.60 | −0.48 |
| Grüneisen parameter, αBV/Cv | supercell, mesh and strain | 0.71 − 0.69 | 0.02 |
| Grüneisen parameter, αBV/Cv | the two theories | 5.14 × 0.0220, which is BV/Cv in 10⁶ K | 0.11 |
| Cp (J/(K mol of atoms)) | supercell, mesh and strain | 23.23 − 23.22 | 0.01 |
| Cp (J/(K mol of atoms)) | the expansion's bar | 2 × 5.24/31.46 × 0.18, which is Cp − Cv | 0.06 |
| Vibrational entropy (J/(K mol of atoms)) | supercell, mesh and strain | 34.17 − 34.17 | 0.00 |
| Static bulk modulus (GPa) | supercell, mesh and strain | 38.76 − 38.88 | −0.12 |
| Bulk modulus, quasi-harmonic over volume (GPa) | the fit's range | 35.94 − 35.68 | 0.26 |

A value's bar is the root of the sum of the squares of its changes, and at least one in the last place that is printed.

### The polymorph's values

| At 300 K | Value | Error bar | The bar covers |
| --- | --- | --- | --- |
| Volume expansion, first order (10⁻⁶/K) | 31.5 | ±5.2 | supercell, mesh and strain; the two theories |
| Volume expansion, quasi-harmonic over volume (10⁻⁶/K) | 36.6 | ±5.2 | the two theories; the fit's range |
| Grüneisen parameter, αBV/Cv | 0.69 | ±0.11 | supercell, mesh and strain; the two theories |
| Cp (J/(K mol of atoms)) | 23.22 | ±0.06 | supercell, mesh and strain; the expansion's bar |
| Vibrational entropy (J/(K mol of atoms)) | 34.17 | ±0.01 | supercell, mesh and strain |
| Static bulk modulus (GPa) | 38.9 | ±0.1 | supercell, mesh and strain |
| Bulk modulus, quasi-harmonic over volume (GPa) | 35.7 | ±0.3 | the fit's range |
| Cp (J/(g K)) | 0.316 | ±0.001 | supercell, mesh and strain; the expansion's bar |
| Debye temperature of the hot limit, from the mean square frequency (K) | 389 | not calculated | nothing |

The linear expansion of S3 at 300 K, to first order and in 10⁻⁶/K, is:

| Run | Along a | Along b | Along c | Least principal value | Middle | Greatest |
| --- | --- | --- | --- | --- | --- | --- |
| Main | 10.2 | 9.5 | 10.0 | 8.4 | 10.2 | 12.9 |
| Repeated with other settings | 10.3 | 11.4 | 10.3 | 10.1 | 10.4 | 12.0 |

As a test, six supercells were drawn from the harmonic phonons' own distribution of displacements, with zero-point motion. This is the rms force that the harmonic constants miss in them, as a share of the whole, at the first of 100, 300 and 600 K where it passes 40%. The test's supercell is smaller than the phonons', and has harmonic constants of its own. A large share need not shift an element's mean frequency much.

| T (K) | All atoms of S3 | F | Zn | Te | Ce |
| --- | --- | --- | --- | --- | --- |
| 600 | 37% | 37% | 44% | 32% | 37% |

No bar covers anharmonicity beyond the quasi-harmonic level or the functional's error. The potential has no spins, so magnetic order, its heat capacity and its coupling to the lattice are left out. For Zn in S3 44% of the rms force isn't harmonic at 600 K, so that element's motion is rough from there. No separate long-range electric term is added to the phonons, so the splitting of longitudinal from transverse optical modes is missing at Γ and rough near it. Values above room temperature assume that the phase survives.

## Thermal conductivity of the lattice of polymorph S3

The phonons here are calculated in the learned interatomic potential that was used for the structure search.

Phonons carry heat in two ways. Each mode travels as a particle until it is scattered, which gives κ = Σ c·v·v·τ/V from its heat capacity c, group velocity v and lifetime τ. Where branches lie closer together than their widths, heat also passes between them like a wave. That second part, the coherence, comes from the terms of the Green–Kubo formula that join two different branches at one wave vector, each weighted by a Lorentzian of their difference in frequency with the sum of their widths. It is negligible in simple crystals, but its share grows with temperature, and it can dominate in large or soft cells. Both need the modes' widths, and so the cubic part of the energy.

### Polymorph S3

The structure (60 atoms in the primitive cell) is at rest in the potential, and its harmonic constants come from a supercell of 1980 atoms.

#### How anharmonic it is

Six supercells were drawn at each temperature from the harmonic phonons' own distribution of displacements, with zero-point motion and without modes under 0.3 THz. The measure is the rms of the force that the harmonic constants miss, over the rms of the whole force. The test's supercell is smaller than the phonons', and has harmonic constants of its own. Perturbation theory is taken here to be rough where that passes 0.4.

| T (K) | All atoms | F | Zn | Te | Ce |
| --- | --- | --- | --- | --- | --- |
| 100 | 0.185 | 0.187 | 0.216 | 0.154 | 0.187 |
| 300 | 0.261 | 0.267 | 0.294 | 0.231 | 0.259 |
| 600 | 0.371 | 0.372 | 0.445 | 0.317 | 0.366 |

#### Third-order force constants

Each atom of the primitive cell was moved by ±0.03 Å along each axis, together with each atom within 5.82 Å of it, in a supercell of 120 atoms. That took 81,072 supercells. From the force F on a third atom, Φ = −[F(+,+) − F(+,−) − F(−,+) + F(−,−)]/(4h²), where h is the step. The constants were kept for the 42,726 ordered sets of three atoms, the first in the primitive cell, that all lie within that range of one another. They should not depend on the order of the three, and averaging over the orders changed them by 0.99%. They should also sum to zero over any one atom, since moving the whole crystal costs nothing. The cut-off breaks that rule slightly, and restoring it changed them by 1.84%.

#### Widths

A mode decays into two others, or merges with one, at a rate given by the golden rule, and its width is that rate over 2π. The sum runs over a mesh of 72 wave vectors, of which 38 are distinct, with tetrahedra for the conservation of energy. Natural isotopes add a width that doesn't depend on temperature. Widths here are full widths in THz, and a lifetime is τ = 1/(2π × width). These are the optical modes at Γ. The rule fails for a mode that is wider than its frequency, and overstates the isotopes' width in a flat branch. No separate long-range electric term is added to the phonons, so the splitting of longitudinal from transverse optical modes is missing at Γ and rough near it.

| Mode | THz | Width at 100 K | 300 K | 600 K | From isotopes | Lifetime at 300 K (ps) |
| --- | --- | --- | --- | --- | --- | --- |
| 4 | 0.77 | 0.0042 | 0.0138 | 0.0280 | 0.0000 | 11.5 |
| 5 | 0.89 | 0.0038 | 0.0134 | 0.0273 | 0.0000 | 11.8 |
| 6 | 0.94 | 0.0074 | 0.0244 | 0.0493 | 0.0004 | 6.43 |
| 7 | 1.01 | 0.0096 | 0.0316 | 0.0638 | 0.0002 | 5.02 |
| 8 | 1.05 | 0.0037 | 0.0131 | 0.0268 | 0.0001 | 12.0 |
| 9 | 1.16 | 0.0036 | 0.0127 | 0.0259 | 0.0002 | 12.4 |
| 10 | 1.19 | 0.0144 | 0.0470 | 0.0950 | 0.0003 | 3.36 |
| 11 | 1.25 | 0.0070 | 0.0235 | 0.0478 | 0.0004 | 6.65 |
| 12 | 1.26 | 0.0042 | 0.0152 | 0.0312 | 0.0002 | 10.3 |
| 13 | 1.29 | 0.0026 | 0.0099 | 0.0204 | 0.0002 | 15.8 |
| 14 | 1.33 | 0.0092 | 0.0308 | 0.0624 | 0.0003 | 5.13 |
| 15 | 1.38 | 0.0077 | 0.0269 | 0.0547 | 0.0003 | 5.85 |
| 16 | 1.47 | 0.0044 | 0.0160 | 0.0328 | 0.0005 | 9.66 |
| 17 | 1.53 | 0.0051 | 0.0181 | 0.0368 | 0.0006 | 8.51 |
| 18 | 1.57 | 0.0045 | 0.0169 | 0.0348 | 0.0008 | 8.99 |
| 19 | 1.61 | 0.0078 | 0.0275 | 0.0560 | 0.0009 | 5.61 |
| 20 | 1.64 | 0.0042 | 0.0156 | 0.0320 | 0.0009 | 9.63 |
| 21 | 1.68 | 0.0055 | 0.0209 | 0.0430 | 0.0007 | 7.37 |
| 22 | 1.74 | 0.0048 | 0.0180 | 0.0369 | 0.0002 | 8.74 |
| 23 | 1.78 | 0.0074 | 0.0285 | 0.0589 | 0.0004 | 5.50 |
| 24 | 1.82 | 0.0081 | 0.0290 | 0.0594 | 0.0007 | 5.36 |
| 25 | 1.87 | 0.0102 | 0.0363 | 0.0742 | 0.0003 | 4.35 |
| 26 | 1.89 | 0.0078 | 0.0281 | 0.0574 | 0.0009 | 5.49 |
| 27 | 1.93 | 0.0069 | 0.0259 | 0.0532 | 0.0010 | 5.93 |
| 28 | 1.95 | 0.0107 | 0.0396 | 0.0813 | 0.0008 | 3.94 |
| 29 | 2.00 | 0.0091 | 0.0338 | 0.0695 | 0.0008 | 4.61 |
| 30 | 2.04 | 0.0082 | 0.0341 | 0.0711 | 0.0006 | 4.58 |
| 31 | 2.05 | 0.0085 | 0.0337 | 0.0698 | 0.0008 | 4.62 |
| 32 | 2.07 | 0.0101 | 0.0376 | 0.0772 | 0.0005 | 4.18 |
| 33 | 2.11 | 0.0096 | 0.0401 | 0.0837 | 0.0003 | 3.94 |
| 34 | 2.11 | 0.0086 | 0.0404 | 0.0855 | 0.0002 | 3.91 |
| 35 | 2.14 | 0.0172 | 0.0567 | 0.1148 | 0.0013 | 2.74 |
| 36 | 2.21 | 0.0108 | 0.0369 | 0.0753 | 0.0026 | 4.03 |
| 37 | 2.22 | 0.0108 | 0.0395 | 0.0813 | 0.0008 | 3.94 |
| 38 | 2.29 | 0.0114 | 0.0398 | 0.0810 | 0.0010 | 3.90 |
| 39 | 2.35 | 0.0239 | 0.0799 | 0.1620 | 0.0013 | 1.96 |
| 40 | 2.41 | 0.0453 | 0.1428 | 0.2877 | 0.0013 | 1.10 |
| 41 | 2.47 | 0.0338 | 0.1057 | 0.2126 | 0.0020 | 1.48 |
| 42 | 2.58 | 0.0150 | 0.0489 | 0.0989 | 0.0006 | 3.22 |
| 43 | 2.66 | 0.0134 | 0.0463 | 0.0946 | 0.0004 | 3.40 |
| 44 | 2.77 | 0.0192 | 0.0657 | 0.1340 | 0.0010 | 2.39 |
| 45 | 2.80 | 0.0212 | 0.0723 | 0.1472 | 0.0049 | 2.06 |
| 46 | 2.89 | 0.0157 | 0.0534 | 0.1088 | 0.0024 | 2.85 |
| 47 | 2.95 | 0.0219 | 0.0770 | 0.1579 | 0.0005 | 2.05 |
| 48 | 3.01 | 0.0136 | 0.0642 | 0.1356 | 0.0005 | 2.46 |
| 49 | 3.14 | 0.0204 | 0.0743 | 0.1528 | 0.0015 | 2.10 |
| 50 | 3.16 | 0.0238 | 0.0804 | 0.1632 | 0.0017 | 1.94 |
| 51 | 3.22 | 0.0258 | 0.0909 | 0.1858 | 0.0013 | 1.73 |
| 52 | 3.28 | 0.0185 | 0.0688 | 0.1419 | 0.0017 | 2.26 |
| 53 | 3.37 | 0.0153 | 0.0695 | 0.1467 | 0.0002 | 2.28 |
| 54 | 3.39 | 0.0229 | 0.0818 | 0.1678 | 0.0021 | 1.90 |
| 55 | 3.45 | 0.0231 | 0.0844 | 0.1738 | 0.0029 | 1.82 |
| 56 | 3.50 | 0.0232 | 0.0910 | 0.1886 | 0.0015 | 1.72 |
| 57 | 3.55 | 0.0214 | 0.0730 | 0.1486 | 0.0048 | 2.05 |
| 58 | 3.58 | 0.0184 | 0.0795 | 0.1670 | 0.0005 | 1.99 |
| 59 | 3.63 | 0.0254 | 0.0843 | 0.1711 | 0.0013 | 1.86 |
| 60 | 3.77 | 0.0246 | 0.1014 | 0.2115 | 0.0015 | 1.55 |
| 61 | 3.78 | 0.0363 | 0.1164 | 0.2354 | 0.0100 | 1.26 |
| 62 | 3.83 | 0.0215 | 0.0804 | 0.1655 | 0.0013 | 1.95 |
| 63 | 3.86 | 0.0256 | 0.0900 | 0.1840 | 0.0075 | 1.63 |
| 64 | 3.88 | 0.0204 | 0.0747 | 0.1539 | 0.0024 | 2.06 |
| 65 | 3.92 | 0.0296 | 0.0941 | 0.1901 | 0.0038 | 1.63 |
| 66 | 4.00 | 0.0189 | 0.0797 | 0.1671 | 0.0008 | 1.98 |
| 67 | 4.08 | 0.0221 | 0.0885 | 0.1839 | 0.0013 | 1.77 |
| 68 | 4.10 | 0.0208 | 0.0829 | 0.1727 | 0.0006 | 1.91 |
| 69 | 4.15 | 0.0215 | 0.0924 | 0.1939 | 0.0016 | 1.69 |
| 70 | 4.19 | 0.0273 | 0.0994 | 0.2042 | 0.0118 | 1.43 |
| 71 | 4.27 | 0.0238 | 0.0862 | 0.1774 | 0.0012 | 1.82 |
| 72 | 4.32 | 0.0304 | 0.0963 | 0.1943 | 0.0062 | 1.55 |
| 73 | 4.34 | 0.0229 | 0.0892 | 0.1853 | 0.0030 | 1.73 |
| 74 | 4.48 | 0.0310 | 0.0974 | 0.1963 | 0.0165 | 1.40 |
| 75 | 4.48 | 0.0355 | 0.1070 | 0.2145 | 0.0510 | 1.01 |
| 76 | 4.55 | 0.0442 | 0.1349 | 0.2710 | 0.0196 | 1.03 |
| 77 | 4.59 | 0.0260 | 0.0929 | 0.1906 | 0.0055 | 1.62 |
| 78 | 4.64 | 0.0304 | 0.1120 | 0.2308 | 0.0087 | 1.32 |
| 79 | 4.74 | 0.0293 | 0.1180 | 0.2455 | 0.0042 | 1.30 |
| 80 | 4.76 | 0.0254 | 0.0776 | 0.1560 | 0.0254 | 1.54 |
| 81 | 4.82 | 0.0274 | 0.0862 | 0.1739 | 0.0057 | 1.73 |
| 82 | 4.86 | 0.0309 | 0.1088 | 0.2229 | 0.0043 | 1.41 |
| 83 | 4.91 | 0.0315 | 0.1064 | 0.2165 | 0.0301 | 1.17 |
| 84 | 4.97 | 0.0267 | 0.0998 | 0.2062 | 0.0170 | 1.36 |
| 85 | 5.02 | 0.0343 | 0.1372 | 0.2856 | 0.0049 | 1.12 |
| 86 | 5.07 | 0.0383 | 0.1516 | 0.3148 | 0.0018 | 1.04 |
| 87 | 5.11 | 0.0324 | 0.1198 | 0.2468 | 0.0143 | 1.19 |
| 88 | 5.14 | 0.0269 | 0.1013 | 0.2095 | 0.0313 | 1.20 |
| 89 | 5.18 | 0.0201 | 0.0652 | 0.1322 | 0.0193 | 1.88 |
| 90 | 5.22 | 0.0256 | 0.0800 | 0.1613 | 0.0175 | 1.63 |
| 91 | 5.28 | 0.0205 | 0.0642 | 0.1295 | 0.0105 | 2.13 |
| 92 | 5.30 | 0.0310 | 0.0957 | 0.1924 | 0.0112 | 1.49 |
| 93 | 5.45 | 0.0234 | 0.0855 | 0.1766 | 0.0181 | 1.54 |
| 94 | 5.49 | 0.0245 | 0.0840 | 0.1719 | 0.0267 | 1.44 |
| 95 | 5.49 | 0.0269 | 0.0931 | 0.1910 | 0.0212 | 1.39 |
| 96 | 5.54 | 0.0272 | 0.0949 | 0.1947 | 0.0215 | 1.37 |
| 97 | 5.55 | 0.0285 | 0.1001 | 0.2057 | 0.0547 | 1.03 |
| 98 | 5.59 | 0.0265 | 0.0991 | 0.2052 | 0.0098 | 1.46 |
| 99 | 5.61 | 0.0202 | 0.0633 | 0.1279 | 0.0485 | 1.42 |
| 100 | 5.65 | 0.0249 | 0.0754 | 0.1515 | 0.0554 | 1.22 |
| 101 | 5.71 | 0.0267 | 0.0818 | 0.1648 | 0.0656 | 1.08 |
| 102 | 5.74 | 0.0254 | 0.0821 | 0.1665 | 0.0241 | 1.50 |
| 103 | 5.77 | 0.0398 | 0.1592 | 0.3320 | 0.0037 | 0.977 |
| 104 | 5.82 | 0.0461 | 0.1903 | 0.3980 | 0.0006 | 0.834 |
| 105 | 5.87 | 0.0479 | 0.2114 | 0.4473 | 0.0008 | 0.750 |
| 106 | 5.91 | 0.0245 | 0.0804 | 0.1635 | 0.0368 | 1.36 |
| 107 | 5.98 | 0.0274 | 0.0832 | 0.1675 | 0.0514 | 1.18 |
| 108 | 6.02 | 0.0416 | 0.1577 | 0.3265 | 0.0399 | 0.805 |
| 109 | 6.06 | 0.0210 | 0.0636 | 0.1280 | 0.0239 | 1.82 |
| 110 | 6.18 | 0.0447 | 0.1536 | 0.3151 | 0.0361 | 0.839 |
| 111 | 6.22 | 0.0492 | 0.1789 | 0.3688 | 0.0342 | 0.747 |
| 112 | 6.23 | 0.0418 | 0.1219 | 0.2442 | 0.1251 | 0.644 |
| 113 | 6.24 | 0.0412 | 0.1350 | 0.2749 | 0.0350 | 0.936 |
| 114 | 6.32 | 0.0294 | 0.0957 | 0.1949 | 0.0422 | 1.15 |
| 115 | 6.37 | 0.0450 | 0.1574 | 0.3242 | 0.0307 | 0.846 |
| 116 | 6.39 | 0.0487 | 0.2025 | 0.4261 | 0.0074 | 0.758 |
| 117 | 6.46 | 0.0530 | 0.2060 | 0.4293 | 0.0007 | 0.770 |
| 118 | 6.49 | 0.0484 | 0.1968 | 0.4123 | 0.0005 | 0.807 |
| 119 | 6.52 | 0.0509 | 0.2030 | 0.4245 | 0.0006 | 0.782 |
| 120 | 6.62 | 0.0623 | 0.2149 | 0.4408 | 0.0503 | 0.600 |
| 121 | 6.64 | 0.0505 | 0.1796 | 0.3696 | 0.0102 | 0.839 |
| 122 | 6.76 | 0.0609 | 0.1974 | 0.4016 | 0.0403 | 0.670 |
| 123 | 6.78 | 0.0455 | 0.1537 | 0.3138 | 0.0058 | 0.998 |
| 124 | 6.83 | 0.0465 | 0.1688 | 0.3480 | 0.0191 | 0.847 |
| 125 | 6.88 | 0.0427 | 0.1281 | 0.2575 | 0.1092 | 0.671 |
| 126 | 6.90 | 0.0317 | 0.1093 | 0.2236 | 0.0517 | 0.989 |
| 127 | 7.01 | 0.0584 | 0.1901 | 0.3863 | 0.0070 | 0.808 |
| 128 | 7.07 | 0.0497 | 0.1575 | 0.3189 | 0.0045 | 0.983 |
| 129 | 7.11 | 0.0507 | 0.1560 | 0.3150 | 0.0197 | 0.906 |
| 130 | 7.18 | 0.0640 | 0.2082 | 0.4235 | 0.0005 | 0.763 |
| 131 | 7.20 | 0.0590 | 0.1804 | 0.3638 | 0.0058 | 0.855 |
| 132 | 7.37 | 0.0760 | 0.2441 | 0.4954 | 0.0003 | 0.651 |
| 133 | 7.40 | 0.0641 | 0.1996 | 0.4033 | 0.0000 | 0.797 |
| 134 | 7.43 | 0.0722 | 0.2285 | 0.4630 | 0.0001 | 0.696 |
| 135 | 7.58 | 0.0690 | 0.2066 | 0.4151 | 0.0000 | 0.770 |
| 136 | 7.70 | 0.0809 | 0.2439 | 0.4908 | 0.0000 | 0.652 |
| 137 | 7.72 | 0.0785 | 0.2401 | 0.4843 | 0.0000 | 0.663 |
| 138 | 7.81 | 0.0789 | 0.2319 | 0.4653 | 0.0000 | 0.686 |
| 139 | 7.85 | 0.0651 | 0.1933 | 0.3883 | 0.0000 | 0.823 |
| 140 | 8.03 | 0.0850 | 0.2446 | 0.4895 | 0.0000 | 0.650 |
| 141 | 8.10 | 0.0930 | 0.2671 | 0.5345 | 0.0000 | 0.596 |
| 142 | 8.12 | 0.0773 | 0.2256 | 0.4522 | 0.0000 | 0.705 |
| 143 | 8.25 | 0.0893 | 0.2644 | 0.5316 | 0.0000 | 0.602 |
| 144 | 8.38 | 0.0851 | 0.2302 | 0.4566 | 0.0000 | 0.691 |
| 145 | 8.40 | 0.0702 | 0.1970 | 0.3928 | 0.0000 | 0.808 |
| 146 | 8.47 | 0.0740 | 0.2133 | 0.4270 | 0.0000 | 0.746 |
| 147 | 8.55 | 0.0785 | 0.2250 | 0.4501 | 0.0000 | 0.707 |
| 148 | 8.61 | 0.0605 | 0.1707 | 0.3405 | 0.0000 | 0.932 |
| 149 | 8.68 | 0.0834 | 0.2332 | 0.4648 | 0.0000 | 0.683 |
| 150 | 8.72 | 0.0810 | 0.2430 | 0.4898 | 0.0000 | 0.655 |
| 151 | 8.75 | 0.0659 | 0.2030 | 0.4098 | 0.0000 | 0.784 |
| 152 | 8.81 | 0.1175 | 0.3380 | 0.6771 | 0.0000 | 0.471 |
| 153 | 8.89 | 0.0943 | 0.2535 | 0.5027 | 0.0000 | 0.628 |
| 154 | 8.94 | 0.0667 | 0.1835 | 0.3650 | 0.0000 | 0.867 |
| 155 | 9.00 | 0.0842 | 0.2244 | 0.4441 | 0.0000 | 0.709 |
| 156 | 9.02 | 0.0633 | 0.1787 | 0.3567 | 0.0000 | 0.890 |
| 157 | 9.15 | 0.0796 | 0.2123 | 0.4205 | 0.0000 | 0.750 |
| 158 | 9.28 | 0.0964 | 0.2491 | 0.4912 | 0.0000 | 0.639 |
| 159 | 9.40 | 0.1005 | 0.2573 | 0.5064 | 0.0000 | 0.619 |
| 160 | 9.47 | 0.1519 | 0.3998 | 0.7908 | 0.0000 | 0.398 |
| 161 | 9.60 | 0.0924 | 0.2332 | 0.4580 | 0.0000 | 0.682 |
| 162 | 9.64 | 0.0950 | 0.2410 | 0.4739 | 0.0000 | 0.660 |
| 163 | 9.71 | 0.0746 | 0.1906 | 0.3750 | 0.0000 | 0.835 |
| 164 | 9.81 | 0.1267 | 0.3121 | 0.6110 | 0.0000 | 0.510 |
| 165 | 9.90 | 0.0866 | 0.2113 | 0.4128 | 0.0000 | 0.753 |
| 166 | 10.05 | 0.1536 | 0.3737 | 0.7304 | 0.0000 | 0.426 |
| 167 | 10.09 | 0.1693 | 0.4112 | 0.8033 | 0.0000 | 0.387 |
| 168 | 10.41 | 0.1160 | 0.2770 | 0.5394 | 0.0000 | 0.574 |
| 169 | 10.46 | 0.1407 | 0.3372 | 0.6572 | 0.0000 | 0.472 |
| 170 | 10.59 | 0.1107 | 0.2595 | 0.5040 | 0.0001 | 0.613 |
| 171 | 10.73 | 0.1313 | 0.3072 | 0.5963 | 0.0001 | 0.518 |
| 172 | 10.87 | 0.1314 | 0.3058 | 0.5929 | 0.0000 | 0.520 |
| 173 | 11.28 | 0.1779 | 0.3994 | 0.7700 | 0.0000 | 0.398 |
| 174 | 11.67 | 0.1809 | 0.3951 | 0.7583 | 0.0000 | 0.403 |
| 175 | 11.95 | 0.1828 | 0.3947 | 0.7559 | 0.0000 | 0.403 |
| 176 | 12.37 | 0.2579 | 0.5331 | 1.0139 | 0.0000 | 0.299 |
| 177 | 12.39 | 0.3601 | 0.7331 | 1.3912 | 0.0000 | 0.217 |
| 178 | 12.72 | 0.5903 | 1.1748 | 2.2207 | 0.0000 | 0.135 |
| 179 | 12.78 | 0.3421 | 0.6914 | 1.3096 | 0.0000 | 0.230 |
| 180 | 12.99 | 0.3833 | 0.7737 | 1.4645 | 0.0000 | 0.206 |

Over the whole mesh at 300 K, with the branches numbered by frequency and the means weighted by heat capacity:

| Branch | Mean THz | Heat capacity (kJ/(m³ K)) | Mean speed (km/s) | Mean width (THz) | Particle conductivity (mW/(m K)) |
| --- | --- | --- | --- | --- | --- |
| 1 | 0.69 | 10.5 | 1.031 | 0.0096 | 171.3 |
| 2 | 0.79 | 10.5 | 0.945 | 0.0143 | 126.6 |
| 3 | 0.89 | 10.5 | 0.669 | 0.0180 | 42.4 |
| 4 | 0.96 | 10.6 | 0.425 | 0.0192 | 8.2 |
| 5 | 1.03 | 10.6 | 0.488 | 0.0207 | 14.0 |
| 6 | 1.10 | 10.6 | 0.435 | 0.0232 | 7.4 |
| 7 | 1.14 | 10.6 | 0.404 | 0.0242 | 6.7 |
| 8 | 1.19 | 10.6 | 0.309 | 0.0258 | 2.9 |
| 9 | 1.24 | 10.6 | 0.334 | 0.0254 | 3.4 |
| 10 | 1.29 | 10.6 | 0.279 | 0.0245 | 2.4 |
| 11 | 1.32 | 10.6 | 0.304 | 0.0217 | 3.7 |
| 12 | 1.37 | 10.6 | 0.334 | 0.0215 | 4.1 |
| 13 | 1.41 | 10.6 | 0.329 | 0.0184 | 5.1 |
| 14 | 1.44 | 10.6 | 0.346 | 0.0202 | 6.2 |
| 15 | 1.48 | 10.6 | 0.334 | 0.0192 | 5.6 |
| 16 | 1.52 | 10.6 | 0.276 | 0.0191 | 3.0 |
| 17 | 1.55 | 10.6 | 0.261 | 0.0195 | 2.8 |
| 18 | 1.58 | 10.6 | 0.218 | 0.0193 | 1.9 |
| 19 | 1.62 | 10.6 | 0.240 | 0.0209 | 2.1 |
| 20 | 1.65 | 10.6 | 0.251 | 0.0213 | 2.6 |
| 21 | 1.68 | 10.6 | 0.220 | 0.0226 | 1.7 |
| 22 | 1.72 | 10.6 | 0.275 | 0.0238 | 2.4 |
| 23 | 1.75 | 10.6 | 0.253 | 0.0245 | 1.9 |
| 24 | 1.79 | 10.6 | 0.244 | 0.0267 | 1.7 |
| 25 | 1.83 | 10.6 | 0.243 | 0.0273 | 1.6 |
| 26 | 1.86 | 10.6 | 0.255 | 0.0288 | 1.6 |
| 27 | 1.90 | 10.6 | 0.205 | 0.0305 | 1.3 |
| 28 | 1.93 | 10.6 | 0.238 | 0.0324 | 1.4 |
| 29 | 1.96 | 10.6 | 0.246 | 0.0351 | 1.4 |
| 30 | 2.00 | 10.6 | 0.209 | 0.0341 | 1.0 |
| 31 | 2.03 | 10.6 | 0.235 | 0.0356 | 1.1 |
| 32 | 2.06 | 10.5 | 0.233 | 0.0375 | 1.2 |
| 33 | 2.11 | 10.5 | 0.219 | 0.0442 | 1.1 |
| 34 | 2.15 | 10.5 | 0.223 | 0.0556 | 1.1 |
| 35 | 2.19 | 10.5 | 0.264 | 0.0612 | 1.4 |
| 36 | 2.24 | 10.5 | 0.357 | 0.0514 | 2.1 |
| 37 | 2.29 | 10.5 | 0.493 | 0.0610 | 5.0 |
| 38 | 2.35 | 10.5 | 0.435 | 0.0639 | 3.2 |
| 39 | 2.41 | 10.5 | 0.409 | 0.0722 | 2.2 |
| 40 | 2.47 | 10.5 | 0.370 | 0.0734 | 2.4 |
| 41 | 2.55 | 10.5 | 0.380 | 0.0924 | 2.9 |
| 42 | 2.65 | 10.5 | 0.617 | 0.0601 | 6.6 |
| 43 | 2.71 | 10.5 | 0.959 | 0.0555 | 12.7 |
| 44 | 2.77 | 10.5 | 0.560 | 0.0588 | 4.7 |
| 45 | 2.82 | 10.5 | 0.529 | 0.0625 | 4.6 |
| 46 | 2.88 | 10.5 | 0.579 | 0.0634 | 6.2 |
| 47 | 2.93 | 10.5 | 0.631 | 0.0647 | 8.1 |
| 48 | 3.01 | 10.4 | 0.350 | 0.0703 | 1.6 |
| 49 | 3.09 | 10.4 | 0.250 | 0.0709 | 0.6 |
| 50 | 3.15 | 10.4 | 0.386 | 0.0736 | 1.7 |
| 51 | 3.22 | 10.4 | 0.452 | 0.0770 | 2.4 |
| 52 | 3.28 | 10.4 | 0.344 | 0.0822 | 1.3 |
| 53 | 3.34 | 10.4 | 0.384 | 0.0799 | 1.9 |
| 54 | 3.39 | 10.4 | 0.531 | 0.0783 | 3.6 |
| 55 | 3.44 | 10.4 | 0.409 | 0.0805 | 2.5 |
| 56 | 3.49 | 10.4 | 0.273 | 0.0819 | 0.9 |
| 57 | 3.54 | 10.4 | 0.185 | 0.0828 | 0.3 |
| 58 | 3.58 | 10.4 | 0.298 | 0.0848 | 0.8 |
| 59 | 3.65 | 10.3 | 0.294 | 0.0814 | 0.8 |
| 60 | 3.72 | 10.3 | 0.193 | 0.0839 | 0.4 |
| 61 | 3.76 | 10.3 | 0.238 | 0.0896 | 0.5 |
| 62 | 3.80 | 10.3 | 0.179 | 0.0891 | 0.3 |
| 63 | 3.84 | 10.3 | 0.205 | 0.0937 | 0.4 |
| 64 | 3.89 | 10.3 | 0.392 | 0.0896 | 1.4 |
| 65 | 3.93 | 10.3 | 0.350 | 0.0922 | 1.5 |
| 66 | 3.99 | 10.3 | 0.323 | 0.0905 | 0.9 |
| 67 | 4.06 | 10.3 | 0.368 | 0.1036 | 1.4 |
| 68 | 4.14 | 10.3 | 0.204 | 0.1014 | 0.3 |
| 69 | 4.19 | 10.3 | 0.256 | 0.1067 | 0.5 |
| 70 | 4.26 | 10.2 | 0.310 | 0.1029 | 0.7 |
| 71 | 4.32 | 10.2 | 0.208 | 0.0996 | 0.3 |
| 72 | 4.36 | 10.2 | 0.270 | 0.1000 | 0.6 |
| 73 | 4.41 | 10.2 | 0.272 | 0.1210 | 0.5 |
| 74 | 4.50 | 10.2 | 0.198 | 0.1384 | 0.2 |
| 75 | 4.53 | 10.2 | 0.143 | 0.1482 | 0.1 |
| 76 | 4.58 | 10.2 | 0.330 | 0.1320 | 0.7 |
| 77 | 4.62 | 10.2 | 0.322 | 0.1302 | 0.6 |
| 78 | 4.66 | 10.2 | 0.289 | 0.1205 | 0.5 |
| 79 | 4.73 | 10.2 | 0.190 | 0.1241 | 0.3 |
| 80 | 4.76 | 10.1 | 0.178 | 0.1207 | 0.2 |
| 81 | 4.81 | 10.1 | 0.161 | 0.1371 | 0.1 |
| 82 | 4.85 | 10.1 | 0.177 | 0.1215 | 0.2 |
| 83 | 4.91 | 10.1 | 0.141 | 0.1248 | 0.1 |
| 84 | 4.96 | 10.1 | 0.259 | 0.1198 | 0.4 |
| 85 | 5.02 | 10.1 | 0.341 | 0.1320 | 0.6 |
| 86 | 5.09 | 10.1 | 0.190 | 0.1349 | 0.2 |
| 87 | 5.14 | 10.1 | 0.154 | 0.1179 | 0.2 |
| 88 | 5.18 | 10.1 | 0.129 | 0.1096 | 0.1 |
| 89 | 5.22 | 10.0 | 0.177 | 0.1005 | 0.2 |
| 90 | 5.26 | 10.0 | 0.238 | 0.1087 | 0.4 |
| 91 | 5.31 | 10.0 | 0.174 | 0.1110 | 0.3 |
| 92 | 5.35 | 10.0 | 0.257 | 0.1273 | 0.3 |
| 93 | 5.43 | 10.0 | 0.296 | 0.1222 | 0.5 |
| 94 | 5.47 | 10.0 | 0.216 | 0.1127 | 0.3 |
| 95 | 5.49 | 10.0 | 0.107 | 0.1158 | 0.1 |
| 96 | 5.52 | 10.0 | 0.086 | 0.1219 | 0.0 |
| 97 | 5.55 | 10.0 | 0.166 | 0.1213 | 0.2 |
| 98 | 5.60 | 10.0 | 0.099 | 0.1127 | 0.1 |
| 99 | 5.63 | 10.0 | 0.103 | 0.1143 | 0.1 |
| 100 | 5.65 | 9.9 | 0.143 | 0.1211 | 0.1 |
| 101 | 5.69 | 9.9 | 0.214 | 0.1235 | 0.3 |
| 102 | 5.72 | 9.9 | 0.189 | 0.1184 | 0.2 |
| 103 | 5.75 | 9.9 | 0.182 | 0.1133 | 0.3 |
| 104 | 5.80 | 9.9 | 0.382 | 0.1381 | 0.8 |
| 105 | 5.87 | 9.9 | 0.229 | 0.1429 | 0.4 |
| 106 | 5.93 | 9.9 | 0.180 | 0.1642 | 0.1 |
| 107 | 5.99 | 9.9 | 0.276 | 0.1768 | 0.6 |
| 108 | 6.03 | 9.9 | 0.217 | 0.2109 | 0.2 |
| 109 | 6.08 | 9.8 | 0.123 | 0.2531 | 0.1 |
| 110 | 6.14 | 9.8 | 0.111 | 0.1900 | 0.1 |
| 111 | 6.21 | 9.8 | 0.059 | 0.2749 | 0.0 |
| 112 | 6.23 | 9.8 | 0.068 | 0.2303 | 0.0 |
| 113 | 6.27 | 9.8 | 0.142 | 0.2091 | 0.1 |
| 114 | 6.31 | 9.8 | 0.230 | 0.2177 | 0.2 |
| 115 | 6.36 | 9.8 | 0.159 | 0.2221 | 0.1 |
| 116 | 6.40 | 9.8 | 0.120 | 0.2089 | 0.0 |
| 117 | 6.45 | 9.7 | 0.155 | 0.2117 | 0.1 |
| 118 | 6.51 | 9.7 | 0.260 | 0.2036 | 0.2 |
| 119 | 6.58 | 9.7 | 0.209 | 0.2154 | 0.1 |
| 120 | 6.65 | 9.7 | 0.129 | 0.2223 | 0.0 |
| 121 | 6.71 | 9.7 | 0.161 | 0.1909 | 0.1 |
| 122 | 6.78 | 9.7 | 0.149 | 0.1847 | 0.1 |
| 123 | 6.82 | 9.6 | 0.142 | 0.1720 | 0.1 |
| 124 | 6.88 | 9.6 | 0.111 | 0.2214 | 0.0 |
| 125 | 6.92 | 9.6 | 0.157 | 0.1981 | 0.1 |
| 126 | 6.98 | 9.6 | 0.191 | 0.1718 | 0.1 |
| 127 | 7.03 | 9.6 | 0.179 | 0.2159 | 0.1 |
| 128 | 7.09 | 9.6 | 0.181 | 0.2103 | 0.1 |
| 129 | 7.12 | 9.6 | 0.169 | 0.1900 | 0.1 |
| 130 | 7.19 | 9.5 | 0.234 | 0.2012 | 0.2 |
| 131 | 7.25 | 9.5 | 0.275 | 0.1990 | 0.3 |
| 132 | 7.33 | 9.5 | 0.221 | 0.2146 | 0.2 |
| 133 | 7.42 | 9.5 | 0.333 | 0.1953 | 0.4 |
| 134 | 7.53 | 9.4 | 0.184 | 0.1999 | 0.1 |
| 135 | 7.61 | 9.4 | 0.217 | 0.2113 | 0.2 |
| 136 | 7.65 | 9.4 | 0.164 | 0.2228 | 0.1 |
| 137 | 7.70 | 9.4 | 0.345 | 0.2120 | 0.4 |
| 138 | 7.80 | 9.4 | 0.373 | 0.1987 | 0.5 |
| 139 | 7.87 | 9.3 | 0.318 | 0.2146 | 0.3 |
| 140 | 7.94 | 9.3 | 0.277 | 0.2218 | 0.3 |
| 141 | 7.99 | 9.3 | 0.400 | 0.2215 | 0.5 |
| 142 | 8.07 | 9.3 | 0.294 | 0.2373 | 0.3 |
| 143 | 8.15 | 9.3 | 0.367 | 0.2382 | 0.4 |
| 144 | 8.23 | 9.2 | 0.464 | 0.2315 | 0.6 |
| 145 | 8.29 | 9.2 | 0.447 | 0.2314 | 0.5 |
| 146 | 8.37 | 9.2 | 0.594 | 0.1993 | 1.2 |
| 147 | 8.53 | 9.1 | 0.254 | 0.2273 | 0.2 |
| 148 | 8.60 | 9.1 | 0.130 | 0.1939 | 0.1 |
| 149 | 8.65 | 9.1 | 0.156 | 0.2202 | 0.1 |
| 150 | 8.73 | 9.1 | 0.129 | 0.2277 | 0.0 |
| 151 | 8.80 | 9.0 | 0.240 | 0.2220 | 0.2 |
| 152 | 8.87 | 9.0 | 0.259 | 0.2305 | 0.2 |
| 153 | 9.01 | 9.0 | 0.273 | 0.2244 | 0.2 |
| 154 | 9.08 | 9.0 | 0.297 | 0.2257 | 0.3 |
| 155 | 9.18 | 8.9 | 0.452 | 0.2295 | 0.7 |
| 156 | 9.26 | 8.9 | 0.323 | 0.2594 | 0.4 |
| 157 | 9.35 | 8.9 | 0.676 | 0.2532 | 1.1 |
| 158 | 9.43 | 8.8 | 0.544 | 0.2737 | 0.7 |
| 159 | 9.54 | 8.8 | 0.458 | 0.2751 | 0.6 |
| 160 | 9.64 | 8.8 | 0.438 | 0.3245 | 0.4 |
| 161 | 9.71 | 8.7 | 0.374 | 0.3184 | 0.3 |
| 162 | 9.79 | 8.7 | 0.343 | 0.3062 | 0.3 |
| 163 | 9.86 | 8.7 | 0.423 | 0.3002 | 0.4 |
| 164 | 9.96 | 8.6 | 0.434 | 0.3166 | 0.4 |
| 165 | 10.07 | 8.6 | 0.467 | 0.2864 | 0.4 |
| 166 | 10.17 | 8.6 | 0.469 | 0.3040 | 0.5 |
| 167 | 10.24 | 8.6 | 0.411 | 0.3155 | 0.3 |
| 168 | 10.40 | 8.5 | 0.176 | 0.2754 | 0.1 |
| 169 | 10.52 | 8.5 | 0.185 | 0.2948 | 0.1 |
| 170 | 10.58 | 8.4 | 0.123 | 0.2468 | 0.0 |
| 171 | 10.70 | 8.4 | 0.160 | 0.2748 | 0.1 |
| 172 | 10.82 | 8.3 | 0.488 | 0.2839 | 0.5 |
| 173 | 11.55 | 8.1 | 0.982 | 0.4716 | 1.3 |
| 174 | 11.73 | 8.0 | 0.802 | 0.4301 | 0.8 |
| 175 | 12.03 | 7.9 | 0.271 | 0.4605 | 0.1 |
| 176 | 12.25 | 7.8 | 0.447 | 0.5267 | 0.2 |
| 177 | 12.31 | 7.8 | 0.313 | 0.6066 | 0.1 |
| 178 | 12.56 | 7.7 | 0.461 | 0.7927 | 0.1 |
| 179 | 12.71 | 7.6 | 0.330 | 0.8009 | 0.1 |
| 180 | 12.93 | 7.5 | 0.392 | 0.8312 | 0.1 |

The heat capacity comes to 1.77 MJ/(m³ K), and the last column to 0.563 W/(m K). The mean mode moves at 0.30 km/s and has a width of 0.15 THz, against a mean spacing between branches of 13.14/180 = 0.073 THz. Weighted by the particle conductivity, the median speed is 1.33 km/s, the median lifetime 17 ps and the median mean free path 25 nm.

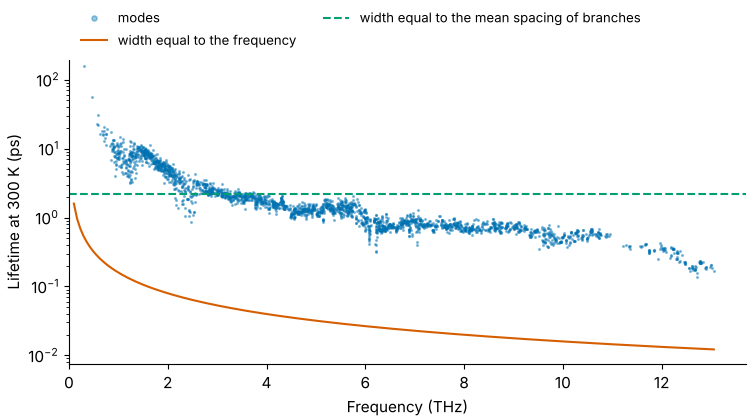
The lifetimes at 300 K of 2,500 modes of S3, picked at random from the mesh's distinct wave vectors. Modes below the dashed line overlap their neighbours, as do some above it where branches crowd. Below the solid line a mode would hardly oscillate, and none of those drawn lies there.

#### The conductivity

Conductivities are in W/(m K). x, y and z are the Cartesian axes in which the conventional cell's unit vectors are a = (1.000, 0.000, 0.000), b = (0.007, 1.000, 0.000), c = (0.006, 0.401, 0.916).

| T (K) | xx | yy | zz | yz | xz | xy | Mean as particles | Mean between branches | Mean in total | Width ÷ frequency, capped at 100%, mean by heat capacity |
| --- | --- | --- | --- | --- | --- | --- | --- | --- | --- | --- |
| 50 | 5.753 | 3.640 | 4.092 | 0.362 | 0.014 | −0.146 | 4.443 | 0.053 | 4.495 | 0.2% |
| 100 | 2.594 | 1.563 | 1.996 | 0.283 | 0.006 | −0.056 | 1.882 | 0.169 | 2.051 | 0.6% |
| 150 | 1.804 | 1.041 | 1.432 | 0.242 | 0.000 | −0.035 | 1.178 | 0.248 | 1.426 | 1.1% |
| 200 | 1.461 | 0.815 | 1.185 | 0.222 | −0.003 | −0.026 | 0.861 | 0.293 | 1.154 | 1.5% |
| 300 | 1.137 | 0.611 | 0.953 | 0.198 | −0.006 | −0.017 | 0.563 | 0.338 | 0.900 | 2.3% |
| 400 | 0.976 | 0.516 | 0.838 | 0.183 | −0.007 | −0.013 | 0.419 | 0.358 | 0.777 | 3.2% |
| 500 | 0.878 | 0.462 | 0.767 | 0.172 | −0.007 | −0.011 | 0.335 | 0.368 | 0.702 | 4.0% |
| 600 | 0.811 | 0.428 | 0.718 | 0.162 | −0.008 | −0.009 | 0.278 | 0.374 | 0.652 | 4.8% |
| 750 | 0.742 | 0.395 | 0.666 | 0.150 | −0.008 | −0.008 | 0.223 | 0.378 | 0.601 | 6.0% |
| 900 | 0.694 | 0.375 | 0.630 | 0.141 | −0.009 | −0.007 | 0.185 | 0.381 | 0.566 | 7.2% |

At 300 K the principal values are 0.520, 1.04 and 1.14, and the terms between branches give 38% of the mean. From 300 to 600 K the mean goes as T to the power −0.47, where particles with a classical heat capacity would give −1. The value at 50 K hangs on few modes, and is the least sure.

With the heat capacity C, the mean conductivity gives the diffusivity κ/C, which sets how fast a change of temperature spreads, and the effusivity √(κC), which sets how much heat a surface takes up.

| T (K) | κ (W/(m K)) | C (MJ/(m³ K)) | Diffusivity (mm²/s) | Effusivity (W √s/(m² K)) |
| --- | --- | --- | --- | --- |
| 100 | 2.05 | 1.14 | 1.80 | 1530 |
| 300 | 0.900 | 1.77 | 0.509 | 1260 |
| 600 | 0.652 | 1.88 | 0.348 | 1110 |

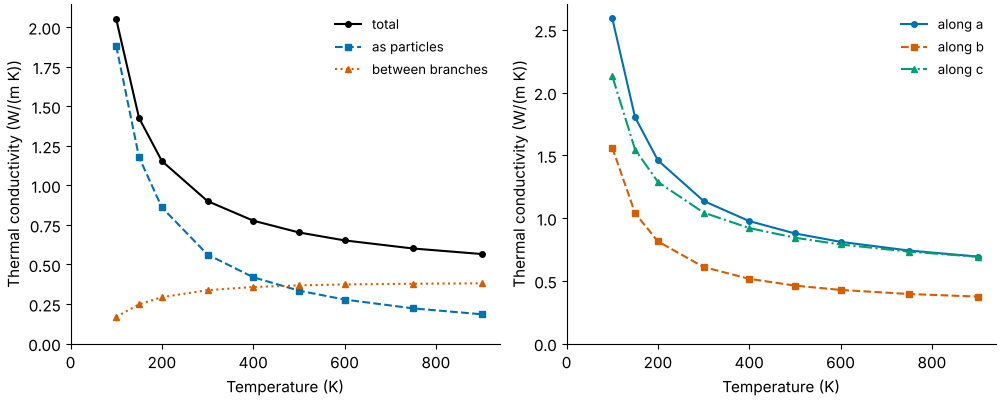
The lattice's thermal conductivity of S3, from the first run (on a mesh, with Lorentzian lines), as the mean over directions with its two parts (left), and in total along the conventional cell's axes (right).

#### Which phonons carry it

| Frequency (THz) | Particle conductivity at 300 K (mW/(m K)) |
| --- | --- |
| 0.00 to 0.66 | 249.8 |
| 0.66 to 1.32 | 137.6 |
| 1.32 to 1.97 | 49.9 |
| 1.97 to 2.63 | 26.9 |
| 2.63 to 3.29 | 48.6 |
| 3.29 to 3.95 | 15.2 |
| 3.95 to 4.61 | 6.6 |
| 4.61 to 5.27 | 3.6 |
| 5.27 to 5.92 | 4.2 |
| 5.92 to 6.58 | 1.9 |
| 6.58 to 7.24 | 1.2 |
| 7.24 to 7.90 | 2.2 |
| 7.90 to 8.56 | 4.0 |
| 8.56 to 9.22 | 2.2 |
| 9.22 to 9.87 | 3.8 |
| 9.87 to 10.53 | 1.8 |
| 10.53 to 11.19 | 0.6 |
| 11.19 to 11.85 | 2.1 |
| 11.85 to 12.51 | 0.5 |
| 12.51 to 13.17 | 0.2 |

| Mean free path up to (nm) | Share of the particle conductivity |
| --- | --- |
| 0.24 | 1.0% |
| 0.48 | 3.5% |
| 0.96 | 7.5% |
| 1.9 | 12.9% |
| 3.9 | 23.8% |
| 7.7 | 36.6% |
| 15 | 42.9% |
| 31 | 53.5% |
| 62 | 72.2% |
| 124 | 85.8% |
| 247 | 94.6% |

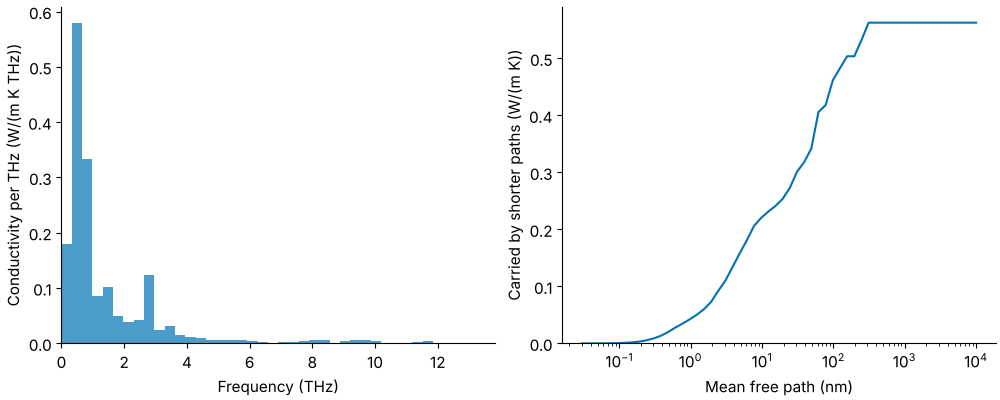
Which phonons of S3 carry the particle part of the conductivity at 300 K, by frequency (left) and accumulated over mean free path (right). Half of it comes from under 0.7 THz, and half from paths shorter than 25 nm.

Walls a distance L apart add a rate of about v/L to each mode. This is the mean conductivity with them, taking the terms between branches as unchanged, beside that of an isotopically pure crystal.

| T (K) | Large crystal | L = 10 nm | L = 30 nm | L = 100 nm | L = 1,000 nm | No isotopes |
| --- | --- | --- | --- | --- | --- | --- |
| 100 | 2.05 | 0.560 | 0.821 | 1.16 | 1.78 | 2.10 |
| 300 | 0.900 | 0.564 | 0.655 | 0.756 | 0.873 | 0.905 |
| 600 | 0.652 | 0.516 | 0.562 | 0.606 | 0.645 | 0.653 |

#### Convergence

At 300 K, as means over directions in W/(m K):

| Run | Wave vectors | Range of the constants (Å) | As particles | Between branches | Total |
| --- | --- | --- | --- | --- | --- |
| Main | 72 | 5.82 | 0.563 | 0.338 | 0.900 |
| Coarser mesh | 24 | 5.82 | 0.373 | 0.344 | 0.717 |
| Coarser mesh and shorter range | 24 | 4.77 | 0.376 | 0.343 | 0.719 |

The runs' differences give an error bar on the mean at 300 K. Where the finer mesh gives more, what a mesh misses is taken to go as its spacing.

| Source | Arithmetic | Change (W/(m K)) |
| --- | --- | --- |
| Mesh, carried on to an endless one | (0.900 − 0.717)/(∛(72/24) − 1) | 0.414 |
| Range of the constants | 0.719 − 0.717 | 0.002 |

The root of the sum of their squares is 0.414 W/(m K).

A finite mesh misses the longest sound waves, and relaxation times treat collisions that keep the crystal momentum as if they resisted the flow. Both tend to make the value too low, and leaving out four-phonon scattering and defects makes it too high.

### The polymorph's values

At 300 K the mean is 0.9 ± 0.4 W/(m K). That bar is the mean's alone, and covers the mesh and the range of the third-order constants, but those constants weren't tested against DFT for S3. It doesn't cover the harmonic supercell's size, four-phonon scattering, the shift of frequencies with temperature or defects, which may matter more.

At 300 K S3 conducts 1.14, 0.610 and 1.04 W/(m K) along its conventional axes a, b and c. Half of its particle part comes from mean free paths under 25 nm, and grains of 30 nm would bring the mean down to 0.655 W/(m K).

In S3 a coarser mesh changes the value at 300 K by −20%, so it isn't converged to better than that. The potential has no spins, so magnetic order, its heat capacity and its coupling to the lattice are left out. For Zn in S3 44% of the rms force isn't harmonic at 600 K, so that element's motion is rough from there. No separate long-range electric term is added to the phonons, so the splitting of longitudinal from transverse optical modes is missing at Γ and rough near it. The values are for a perfect crystal, and assume that the phase survives at each temperature.



## Inelastic neutron scattering of polymorph S3

The phonons here are calculated in the learned interatomic potential that was used for the structure search.

A neutron that creates a phonon loses that phonon's energy, so the scattering at each momentum transfer Q maps the spectrum. For one mode of angular frequency ω and eigenvector e, the strength is |Σ b·exp(−Q·U·Q/2)·(Q·e)/√m|²·(n + 1)·ħ/(2ω). Σ runs over the primitive cell's N atoms, b is the natural element's coherent scattering length in pymatgen's table, U the atom's mean square displacement, m its mass and n the mode's occupation. The dynamical matrix is taken at Q with the atoms' positions in its phases, so e already holds the phase factor through which the atoms interfere. S(Q, E) is the sum of the strengths in an energy bin, averaged over the directions of Q, and divided by N and by the bin's width. Modes under 0.1 THz are left out.

### Polymorph S3

The phonons are the learned potential's, from a supercell of 1980 atoms. In each of 40 shells of Q, 0.25 1/Å thick, 100 vectors were drawn at random. The table gives S(Q, E) in thousandths of fm² per meV and atom, averaged over ranges of Q in 1/Å. Empty rows are skipped. Below the optical modes the scattering comes from few of the vectors, and is the least sure. Warming fills the low modes, but its thermal factor also weakens every one-phonon line, so the warm spectrum can lie under the cold one at high energies.

| Energy (meV) | 20 K, Q 0 to 2 | 20 K, Q 2 to 4 | 20 K, Q 4 to 6 | 20 K, Q 6 to 8 | 20 K, Q 8 to 10 | 300 K, Q 2 to 10 |
| --- | --- | --- | --- | --- | --- | --- |
| 0.0 to 1.4 | 0.3 | 3.4 | 17.6 | 33.7 | 27.7 | 136.3 |
| 1.4 to 2.8 | 1.1 | 13.0 | 41.1 | 56.4 | 113.1 | 263.8 |
| 2.8 to 4.2 | 2.6 | 33.2 | 81.6 | 154.2 | 221.1 | 403.6 |
| 4.2 to 5.7 | 3.0 | 44.1 | 114.9 | 197.7 | 299.2 | 440.7 |
| 5.7 to 7.1 | 2.7 | 47.4 | 116.2 | 200.0 | 309.1 | 391.4 |
| 7.1 to 8.5 | 2.2 | 38.2 | 94.8 | 171.2 | 258.2 | 279.0 |
| 8.5 to 9.9 | 1.7 | 23.4 | 61.2 | 104.6 | 159.2 | 147.5 |
| 9.9 to 11.3 | 1.1 | 13.5 | 35.9 | 60.9 | 89.7 | 81.1 |
| 11.3 to 12.7 | 1.1 | 15.4 | 35.2 | 62.2 | 96.7 | 80.6 |
| 12.7 to 14.1 | 1.2 | 16.2 | 38.2 | 64.3 | 98.7 | 76.5 |
| 14.1 to 15.5 | 1.6 | 16.6 | 41.3 | 68.1 | 103.6 | 74.3 |
| 15.5 to 17.0 | 1.7 | 16.4 | 42.3 | 70.6 | 105.1 | 69.2 |
| 17.0 to 18.4 | 1.8 | 17.2 | 46.6 | 75.1 | 112.2 | 70.6 |
| 18.4 to 19.8 | 2.3 | 17.1 | 42.0 | 73.3 | 109.5 | 62.5 |
| 19.8 to 21.2 | 1.9 | 14.4 | 37.2 | 65.9 | 96.5 | 54.8 |
| 21.2 to 22.6 | 2.1 | 16.0 | 40.2 | 71.0 | 106.2 | 57.4 |
| 22.6 to 24.0 | 2.6 | 19.2 | 48.3 | 88.2 | 129.4 | 67.3 |
| 24.0 to 25.4 | 1.6 | 15.4 | 39.3 | 70.4 | 102.8 | 54.9 |
| 25.4 to 26.8 | 2.1 | 20.3 | 53.2 | 100.4 | 140.8 | 73.8 |
| 26.8 to 28.3 | 1.6 | 17.7 | 44.2 | 82.1 | 116.2 | 61.1 |
| 28.3 to 29.7 | 1.8 | 17.6 | 44.7 | 77.8 | 116.1 | 56.7 |
| 29.7 to 31.1 | 1.1 | 12.7 | 32.3 | 56.5 | 81.2 | 41.6 |
| 31.1 to 32.5 | 2.1 | 17.9 | 45.2 | 81.3 | 119.4 | 58.7 |
| 32.5 to 33.9 | 2.0 | 18.8 | 44.8 | 82.4 | 117.5 | 58.2 |
| 33.9 to 35.3 | 1.6 | 9.9 | 26.3 | 45.8 | 65.4 | 32.0 |
| 35.3 to 36.7 | 2.7 | 15.8 | 41.5 | 72.2 | 108.2 | 50.4 |
| 36.7 to 38.1 | 2.3 | 11.2 | 29.3 | 53.1 | 73.9 | 35.5 |
| 38.1 to 39.6 | 2.2 | 9.2 | 25.5 | 45.6 | 65.8 | 30.6 |
| 39.6 to 41.0 | 3.0 | 12.0 | 32.4 | 59.1 | 84.5 | 38.7 |
| 41.0 to 42.4 | 2.2 | 8.5 | 23.0 | 42.4 | 59.8 | 27.1 |
| 42.4 to 43.8 | 2.3 | 8.8 | 24.3 | 42.8 | 61.7 | 27.2 |
| 43.8 to 45.2 | 1.3 | 4.8 | 13.8 | 25.6 | 38.2 | 15.6 |
| 45.2 to 46.6 | 0.2 | 0.6 | 2.2 | 2.9 | 4.9 | 1.9 |
| 46.6 to 48.0 | 0.4 | 1.5 | 3.7 | 7.2 | 11.0 | 4.3 |
| 48.0 to 49.5 | 0.6 | 2.2 | 6.0 | 11.3 | 16.4 | 6.9 |
| 49.5 to 50.9 | 1.3 | 5.5 | 13.6 | 24.8 | 38.4 | 15.6 |
| 50.9 to 52.3 | 1.2 | 4.3 | 10.1 | 19.3 | 27.4 | 11.6 |
| 52.3 to 53.7 | 1.0 | 4.2 | 8.9 | 17.2 | 25.2 | 10.5 |
| 53.7 to 55.1 | 0.2 | 0.8 | 1.7 | 3.2 | 5.4 | 2.1 |

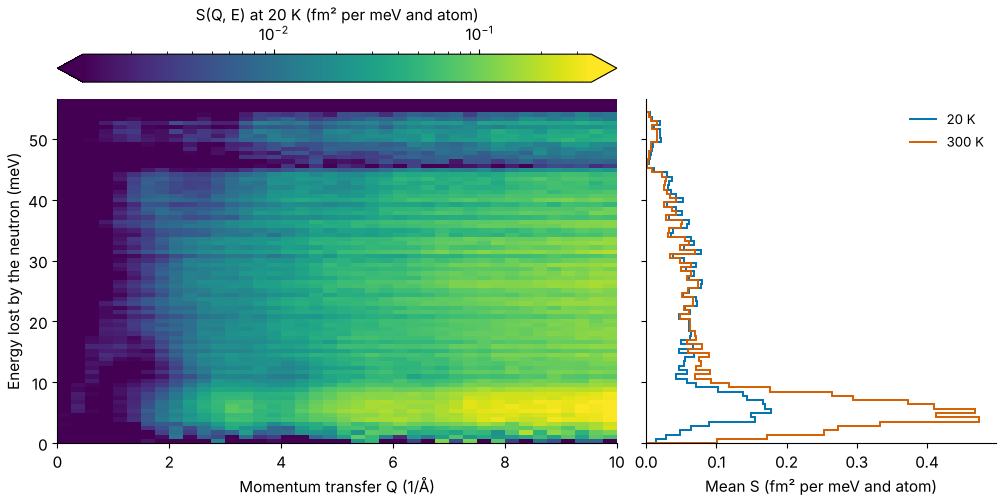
The coherent one-phonon scattering by a powder of S3 at 20 K (left, on a logarithmic scale), and its mean over Q from 2 to 10 1/Å at two temperatures (right). The speckle comes from sampling 100 vectors in each shell of Q.

These are the peaks of the mean spectrum at 20 K. A peak is a bin, 0.71 meV wide, that stands over three combined standard errors above the dip between it and any higher one. The search starts after the first bin that lies wholly above 0.1 THz, and at most the ten highest are listed.

| Energy (meV) | THz | S (fm² per meV and atom) | Standard error of S over ten batches of directions |
| --- | --- | --- | --- |
| 5.3 | 1.28 | 0.1782 | ±0.0030 |
| 14.5 | 3.50 | 0.0681 | ±0.0013 |
| 15.9 | 3.84 | 0.0673 | ±0.0010 |
| 18.0 | 4.36 | 0.0635 | ±0.0006 |
| 23.0 | 5.55 | 0.0721 | ±0.0009 |
| 26.5 | 6.41 | 0.0793 | ±0.0009 |
| 27.9 | 6.75 | 0.0687 | ±0.0008 |
| 29.3 | 7.09 | 0.0712 | ±0.0008 |
| 31.4 | 7.60 | 0.0778 | ±0.0012 |
| 32.8 | 7.94 | 0.0685 | ±0.0007 |

### Limits

As a test, six supercells were drawn from the harmonic phonons' own distribution of displacements, with zero-point motion. This is the rms force that the harmonic constants miss in them, as a share of the whole, at the first of 100, 300 and 600 K where it passes 40%. The test's supercell is smaller than the phonons', and has harmonic constants of its own. A large share need not shift an element's mean frequency much.

| T (K) | All atoms of S3 | F | Zn | Te | Ce |
| --- | --- | --- | --- | --- | --- |
| 600 | 37% | 37% | 44% | 32% | 37% |

The bars cover the sampling alone. Incoherent scattering, absorption, scattering by several phonons and the modes' widths are left out, as is which Q and E an instrument can reach. For Zn in S3 44% of the rms force isn't harmonic at 600 K, so that element's motion is rough from there. No separate long-range electric term is added to the phonons, so the splitting of longitudinal from transverse optical modes is missing at Γ and rough near it. The potential has no spins, and magnetic scattering is left out.

## Powder patterns and thermal motion of polymorph S3

DFT here is VASP in r²SCAN+rVV10.

The phonons here are calculated in the learned interatomic potential that was used for the structure search.

A powder pattern is how a laboratory would recognise the phase. The lines' places follow from the cell by Bragg's law, λ = 2d sin θ, and their strengths from the structure factor F = Σ f·exp(−2π² g·U·g)·exp(2πi g·r), summed over the atoms. Here g is the reciprocal vector of length 1/d, r an atom's place, U its tensor of mean square displacements, and f its scattering strength. For X-rays f starts at the atomic number and falls with sin θ/λ, and for neutrons it's a fixed length, which doesn't grow with the atomic number. Both come from standard tables for neutral, natural atoms. The wavelength is set to λ = 1.5406 Å (copper Kα₁) throughout.

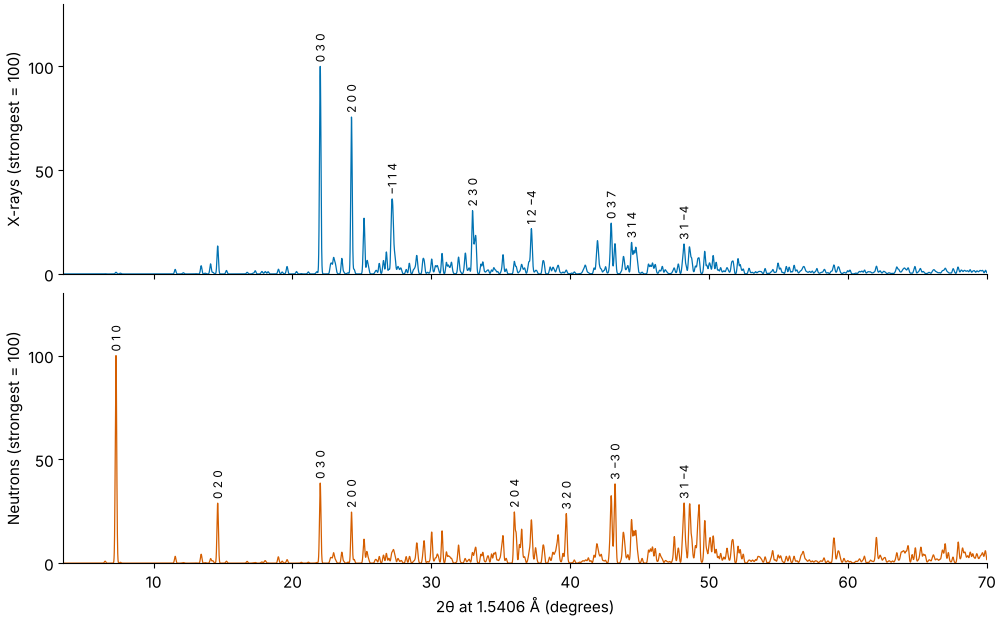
The calculated powder pattern of S3, for X-rays (top) and neutrons (bottom). Lines are given a full width of 0.12°, and some strong peaks are labelled, in the conventional cell of S3, by the reflection that adds the most at their top.

### Polymorph S3

DFT's static cell, in P1, has a = 7.306, b = 13.154 and c = 14.730 Å, with α = 66.5°, β = 89.8° and γ = 89.8°. The thermal strain comes from the learned potential's phonons in twelve strained cells. To first order it is the elastic compliance times Σ E·γ/V, where E is a mode's energy with its zero-point part, γ its Grüneisen tensor and V the volume. At 300 K that gives 0.38%, 0.32% and 0.36% along a, b and c. The cell then has a = 7.334, b = 13.196 and c = 14.784 Å, with α = 66.6°, β = 89.8° and γ = 89.8°, which is 1.1% larger in volume. The fractional coordinates are left as DFT's.

#### Thermal motion

An atom of mass m has U = Σ E·e·e*/(m·ω²), averaged over the mesh's wave vectors and summed over the branches, where E is a mode's energy with its zero-point part and e the atom's part of its eigenvector. These come from the learned potential's harmonic phonons, on a mesh of 10×6×6. A finite mesh misses a little of the longest waves' motion. At 300 K the distinct sites have the following, in Å², with B = 8π²U for the mean.

| Element and Wyckoff letter | x | y | z | Least U | Middle | Greatest | Mean U | B |
| --- | --- | --- | --- | --- | --- | --- | --- | --- |
| F a | 0.4080 | 0.9567 | 0.8217 | 0.0086 | 0.0104 | 0.0160 | 0.0116 | 0.92 |
| F a | 0.5872 | 0.1013 | 0.2780 | 0.0105 | 0.0128 | 0.0219 | 0.0151 | 1.19 |
| F a | 0.9017 | 0.0761 | 0.9190 | 0.0090 | 0.0114 | 0.0178 | 0.0127 | 1.01 |
| F a | 0.8968 | 0.0646 | 0.4125 | 0.0088 | 0.0098 | 0.0149 | 0.0112 | 0.88 |
| F a | 0.2732 | 0.0579 | 0.4139 | 0.0081 | 0.0089 | 0.0152 | 0.0107 | 0.85 |
| F a | 0.2729 | 0.0451 | 0.1710 | 0.0081 | 0.0103 | 0.0161 | 0.0115 | 0.91 |
| F a | 0.4033 | 0.9498 | 0.5932 | 0.0086 | 0.0103 | 0.0158 | 0.0116 | 0.91 |
| F a | 0.9048 | 0.0516 | 0.1686 | 0.0086 | 0.0108 | 0.0171 | 0.0122 | 0.96 |
| F a | 0.7780 | 0.9182 | 0.0872 | 0.0087 | 0.0099 | 0.0167 | 0.0118 | 0.93 |
| F a | 0.0733 | 0.8529 | 0.2400 | 0.0114 | 0.0125 | 0.0182 | 0.0141 | 1.11 |
| F a | 0.2735 | 0.1016 | 0.6505 | 0.0086 | 0.0104 | 0.0145 | 0.0112 | 0.88 |
| F a | 0.4023 | 0.9147 | 0.0888 | 0.0091 | 0.0108 | 0.0162 | 0.0121 | 0.95 |
| F a | 0.7791 | 0.9127 | 0.3497 | 0.0087 | 0.0098 | 0.0154 | 0.0113 | 0.89 |
| F a | 0.2762 | 0.0736 | 0.9214 | 0.0089 | 0.0107 | 0.0174 | 0.0123 | 0.97 |
| F a | 0.0681 | 0.8673 | 0.4994 | 0.0108 | 0.0130 | 0.0179 | 0.0139 | 1.10 |
| F a | 0.5853 | 0.1102 | 0.0323 | 0.0108 | 0.0142 | 0.0207 | 0.0152 | 1.20 |
| F a | 0.5750 | 0.1564 | 0.7711 | 0.0112 | 0.0122 | 0.0181 | 0.0139 | 1.09 |
| F a | 0.9001 | 0.1042 | 0.6495 | 0.0090 | 0.0113 | 0.0147 | 0.0116 | 0.92 |
| F a | 0.0882 | 0.8838 | 0.9655 | 0.0106 | 0.0149 | 0.0256 | 0.0170 | 1.34 |
| F a | 0.7717 | 0.9606 | 0.8184 | 0.0081 | 0.0097 | 0.0174 | 0.0117 | 0.93 |
| F a | 0.7692 | 0.9518 | 0.5943 | 0.0083 | 0.0096 | 0.0162 | 0.0114 | 0.90 |
| F a | 0.0923 | 0.9031 | 0.7231 | 0.0107 | 0.0128 | 0.0200 | 0.0145 | 1.15 |
| F a | 0.3938 | 0.9106 | 0.3497 | 0.0095 | 0.0109 | 0.0150 | 0.0118 | 0.93 |
| F a | 0.5751 | 0.1488 | 0.4941 | 0.0108 | 0.0123 | 0.0179 | 0.0137 | 1.08 |
| Zn a | 0.9876 | 0.6859 | 0.2862 | 0.0136 | 0.0150 | 0.0170 | 0.0152 | 1.20 |
| Zn a | 0.9686 | 0.7059 | 0.5634 | 0.0129 | 0.0144 | 0.0164 | 0.0146 | 1.15 |
| Zn a | 0.4811 | 0.6161 | 0.1843 | 0.0136 | 0.0144 | 0.0244 | 0.0175 | 1.38 |
| Zn a | 0.5098 | 0.6042 | 0.4761 | 0.0137 | 0.0159 | 0.0179 | 0.0159 | 1.25 |
| Zn a | 0.0213 | 0.4284 | 0.2493 | 0.0151 | 0.0163 | 0.0214 | 0.0176 | 1.39 |
| Zn a | 0.4834 | 0.3098 | 0.4309 | 0.0127 | 0.0158 | 0.0164 | 0.0150 | 1.18 |
| Zn a | 0.9791 | 0.4184 | 0.7944 | 0.0134 | 0.0206 | 0.0398 | 0.0246 | 1.94 |
| Zn a | 0.8949 | 0.4645 | 0.9898 | 0.0137 | 0.0188 | 0.0520 | 0.0282 | 2.23 |
| Zn a | 0.6188 | 0.6231 | 0.7778 | 0.0127 | 0.0178 | 0.0246 | 0.0183 | 1.45 |
| Zn a | 0.4023 | 0.4670 | 0.9747 | 0.0163 | 0.0184 | 0.0473 | 0.0273 | 2.16 |
| Zn a | 0.0136 | 0.4051 | 0.5387 | 0.0145 | 0.0170 | 0.0182 | 0.0166 | 1.31 |
| Zn a | 0.4838 | 0.3203 | 0.7197 | 0.0126 | 0.0155 | 0.0160 | 0.0147 | 1.16 |
| Te a | 0.1481 | 0.2711 | 0.2031 | 0.0113 | 0.0126 | 0.0196 | 0.0145 | 1.14 |
| Te a | 0.6424 | 0.3965 | 0.5445 | 0.0108 | 0.0117 | 0.0137 | 0.0121 | 0.95 |
| Te a | 0.6382 | 0.3468 | 0.1029 | 0.0135 | 0.0151 | 0.0169 | 0.0152 | 1.20 |
| Te a | 0.6333 | 0.3974 | 0.8401 | 0.0101 | 0.0135 | 0.0231 | 0.0155 | 1.23 |
| Te a | 0.1379 | 0.6106 | 0.7331 | 0.0108 | 0.0117 | 0.0212 | 0.0146 | 1.15 |
| Te a | 0.6454 | 0.7220 | 0.0119 | 0.0097 | 0.0121 | 0.0162 | 0.0127 | 1.00 |
| Te a | 0.6318 | 0.7050 | 0.2954 | 0.0104 | 0.0119 | 0.0141 | 0.0121 | 0.96 |
| Te a | 0.1400 | 0.6104 | 0.4619 | 0.0108 | 0.0115 | 0.0139 | 0.0121 | 0.95 |
| Te a | 0.1315 | 0.2942 | 0.7199 | 0.0110 | 0.0133 | 0.0142 | 0.0128 | 1.01 |
| Te a | 0.1484 | 0.3183 | 0.9961 | 0.0121 | 0.0152 | 0.0205 | 0.0159 | 1.26 |
| Te a | 0.1313 | 0.2988 | 0.4314 | 0.0115 | 0.0118 | 0.0138 | 0.0124 | 0.98 |
| Te a | 0.6495 | 0.4169 | 0.2594 | 0.0107 | 0.0132 | 0.0179 | 0.0139 | 1.10 |
| Te a | 0.1283 | 0.6284 | 0.1518 | 0.0119 | 0.0143 | 0.0154 | 0.0139 | 1.10 |
| Te a | 0.6180 | 0.7130 | 0.5823 | 0.0105 | 0.0124 | 0.0139 | 0.0123 | 0.97 |
| Te a | 0.3883 | 0.6811 | 0.8919 | 0.0106 | 0.0145 | 0.0197 | 0.0149 | 1.18 |
| Te a | 0.9107 | 0.6673 | 0.8653 | 0.0107 | 0.0153 | 0.0175 | 0.0145 | 1.14 |
| Ce a | 0.0851 | 0.9861 | 0.3187 | 0.0050 | 0.0055 | 0.0137 | 0.0081 | 0.64 |
| Ce a | 0.5889 | 0.9835 | 0.1952 | 0.0052 | 0.0058 | 0.0143 | 0.0085 | 0.67 |
| Ce a | 0.5892 | 0.0048 | 0.9398 | 0.0051 | 0.0058 | 0.0148 | 0.0085 | 0.67 |
| Ce a | 0.0850 | 0.0177 | 0.5597 | 0.0050 | 0.0057 | 0.0129 | 0.0078 | 0.62 |
| Ce a | 0.0879 | 0.0184 | 0.8072 | 0.0051 | 0.0059 | 0.0138 | 0.0083 | 0.65 |
| Ce a | 0.5865 | 0.0445 | 0.6729 | 0.0049 | 0.0053 | 0.0165 | 0.0089 | 0.70 |
| Ce a | 0.5858 | 0.9888 | 0.4426 | 0.0050 | 0.0058 | 0.0123 | 0.0077 | 0.61 |
| Ce a | 0.0898 | 0.9795 | 0.0672 | 0.0050 | 0.0055 | 0.0225 | 0.0110 | 0.87 |

| T (K) | Mean U of F | Mean U of Zn | Mean U of Te | Mean U of Ce |
| --- | --- | --- | --- | --- |
| 0 | 0.0040 | 0.0027 | 0.0017 | 0.0012 |
| 100 | 0.0057 | 0.0068 | 0.0048 | 0.0031 |
| 200 | 0.0090 | 0.0127 | 0.0092 | 0.0058 |
| 300 | 0.0127 | 0.0188 | 0.0137 | 0.0086 |
| 400 | 0.0165 | 0.0249 | 0.0182 | 0.0114 |
| 600 | 0.0243 | 0.0373 | 0.0273 | 0.0170 |
| 900 | 0.0362 | 0.0558 | 0.0409 | 0.0255 |

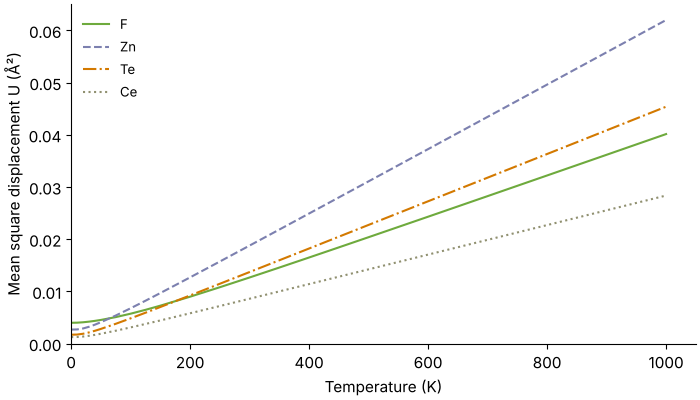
The harmonic mean square displacement along one direction in S3, averaged over directions and over each element's atoms. What remains at 0 K is zero-point motion.

#### The strongest X-ray line, worked through

For 0 3 0, d = 4.0368 Å, so 2θ = 22.00° and sin θ/λ = 0.1239 per Å. Each element's sum is over its atoms in the calculated cell of 60, and holds their phases and thermal factors.

| Element | f (electrons) | Sum, real part | Imaginary part |
| --- | --- | --- | --- |
| F | 7.97 | −1.264 | −0.150 |
| Zn | 27.09 | 3.502 | 1.990 |
| Te | 46.60 | 9.971 | 0.783 |
| Ce | 51.36 | 7.240 | 0.347 |

Adding f times each sum gives |F| = 927.5 electrons. The line's strength is |F|² times the number of equivalent reflections, 2, times the Lorentz and polarisation factor (1 + cos²2θ)/(sin²θ·cos θ) = 52.0. Neutrons have the same form without the factor 1 + cos²2θ.

#### Lines

From 2θ = 3.1° to 70°, 365 distinct reflections reach 1% of the strongest for X-rays or for neutrons. These are the 150 strongest. Reflections that overlap are listed apart.

| h k l | d (Å) | 2θ (°) | Equivalents | X-ray F (electrons) | X-ray strength (strongest = 100) | Neutron F (fm) | Neutron strength (strongest = 100) |
| --- | --- | --- | --- | --- | --- | --- | --- |
| 0 1 0 | 12.1105 | 7.29 | 2 | 27.3 | 0.8 | 57.9 | 100.0 |
| 0 1 −1 | 7.6504 | 11.56 | 2 | 71.0 | 2.2 | 16.6 | 3.3 |
| 0 2 1 | 6.5886 | 13.43 | 2 | 111.3 | 4.0 | 22.0 | 4.3 |
| 1 1 0 | 6.2772 | 14.10 | 2 | 103.4 | 3.1 | 8.3 | 0.6 |
| 0 2 0 | 6.0552 | 14.62 | 2 | 223.7 | 13.5 | 62.1 | 28.9 |
| 0 0 3 | 4.5225 | 19.61 | 2 | 154.7 | 3.5 | 20.0 | 1.7 |
| 0 3 0 | 4.0368 | 22.00 | 2 | 927.5 | 100.0 | 106.9 | 38.5 |
| 1 2 3 | 3.9077 | 22.74 | 2 | 186.9 | 3.8 | 26.2 | 2.2 |
| −1 2 3 | 3.8923 | 22.83 | 2 | 193.7 | 4.0 | 24.9 | 2.0 |
| 0 3 3 | 3.8707 | 22.96 | 2 | 257.0 | 7.0 | 39.0 | 4.7 |
| 1 0 3 | 3.8552 | 23.05 | 2 | 189.3 | 3.8 | 19.7 | 1.2 |
| 0 1 −3 | 3.7738 | 23.56 | 2 | 272.1 | 7.5 | 42.2 | 5.3 |
| 2 0 0 | 3.6672 | 24.25 | 2 | 888.2 | 74.8 | 92.0 | 23.6 |
| 2 0 1 | 3.5431 | 25.11 | 2 | 235.6 | 4.9 | 34.1 | 3.0 |
| 1 3 0 | 3.5385 | 25.15 | 2 | 350.8 | 10.8 | 36.2 | 3.4 |
| 1 −3 0 | 3.5346 | 25.18 | 2 | 382.3 | 12.8 | 47.1 | 5.7 |
| 2 1 0 | 3.5111 | 25.35 | 2 | 80.0 | 0.6 | 40.4 | 4.2 |
| 2 −1 0 | 3.5085 | 25.37 | 2 | 210.4 | 3.8 | 14.1 | 0.5 |
| 0 0 4 | 3.3918 | 26.25 | 2 | 214.2 | 3.7 | 31.2 | 2.3 |
| 1 1 −3 | 3.3525 | 26.57 | 2 | 258.4 | 5.2 | 37.1 | 3.2 |
| 0 3 4 | 3.3284 | 26.76 | 2 | 370.8 | 10.6 | 45.1 | 4.7 |
| 1 1 4 | 3.2845 | 27.13 | 2 | 564.6 | 23.9 | 32.6 | 2.4 |
| −1 1 4 | 3.2741 | 27.22 | 2 | 564.0 | 23.7 | 30.0 | 2.0 |
| 1 2 4 | 3.2654 | 27.29 | 2 | 330.3 | 8.1 | 43.6 | 4.2 |
| −1 2 4 | 3.2542 | 27.39 | 2 | 327.1 | 7.9 | 37.5 | 3.1 |
| 2 2 0 | 3.1386 | 28.41 | 2 | 261.9 | 4.7 | 26.8 | 1.5 |
| 1 0 4 | 3.0825 | 28.94 | 2 | 336.3 | 7.4 | 62.6 | 7.8 |
| 1 0 −4 | 3.0747 | 29.02 | 2 | 193.5 | 2.4 | 41.4 | 3.4 |
| 1 3 4 | 3.0358 | 29.40 | 2 | 312.0 | 6.1 | 40.3 | 3.1 |
| 0 4 0 | 3.0276 | 29.48 | 2 | 142.9 | 1.3 | 56.2 | 6.1 |
| −1 3 4 | 3.0259 | 29.50 | 2 | 251.9 | 4.0 | 46.1 | 4.1 |
| 0 1 −4 | 2.9738 | 30.03 | 2 | 338.3 | 6.9 | 88.3 | 14.5 |
| 2 1 3 | 2.9474 | 30.30 | 2 | 238.5 | 3.4 | 32.2 | 1.9 |
| −2 1 3 | 2.9358 | 30.42 | 2 | 248.4 | 3.6 | 45.8 | 3.8 |
| 0 4 4 | 2.9030 | 30.77 | 2 | 403.2 | 9.3 | 91.2 | 14.7 |
| 2 2 3 | 2.8748 | 31.08 | 2 | 313.1 | 5.5 | 55.5 | 5.4 |
| −2 2 3 | 2.8626 | 31.22 | 2 | 265.8 | 3.9 | 42.4 | 3.1 |
| 1 2 −3 | 2.8409 | 31.47 | 2 | 248.1 | 3.4 | 29.6 | 1.5 |
| 1 4 0 | 2.7999 | 31.94 | 2 | 241.5 | 3.1 | 47.8 | 3.8 |
| 1 −4 0 | 2.7973 | 31.97 | 2 | 278.6 | 4.1 | 52.1 | 4.5 |
| 1 −1 4 | 2.7583 | 32.43 | 2 | 373.1 | 7.1 | 35.3 | 2.0 |
| 1 1 −4 | 2.7534 | 32.49 | 2 | 301.0 | 4.6 | 15.4 | 0.4 |
| 2 3 0 | 2.7162 | 32.95 | 2 | 628.5 | 19.5 | 49.0 | 3.7 |
| 2 −3 0 | 2.7126 | 32.99 | 2 | 524.6 | 13.5 | 27.7 | 1.2 |
| 1 4 4 | 2.7031 | 33.11 | 2 | 433.9 | 9.2 | 43.1 | 2.9 |
| −1 4 4 | 2.6955 | 33.21 | 2 | 538.6 | 14.1 | 61.4 | 5.8 |
| 2 3 3 | 2.6676 | 33.57 | 2 | 312.1 | 4.6 | 52.7 | 4.2 |
| −2 3 3 | 2.6567 | 33.71 | 2 | 347.5 | 5.7 | 58.5 | 5.1 |
| 2 1 −3 | 2.6269 | 34.10 | 2 | 193.1 | 1.7 | 44.7 | 2.9 |
| 0 5 3 | 2.6097 | 34.33 | 2 | 205.2 | 1.9 | 55.3 | 4.4 |
| 2 2 4 | 2.5887 | 34.62 | 2 | 166.9 | 1.2 | 55.9 | 4.4 |
| 0 2 −4 | 2.5576 | 35.06 | 2 | 165.4 | 1.2 | 64.1 | 5.7 |
| 0 3 −3 | 2.5501 | 35.16 | 2 | 448.4 | 8.6 | 93.3 | 12.0 |
| 0 5 4 | 2.4947 | 35.97 | 2 | 269.5 | 3.0 | 93.8 | 11.7 |
| 2 0 4 | 2.4942 | 35.98 | 2 | 270.6 | 3.0 | 96.6 | 12.4 |
| 2 0 −4 | 2.4859 | 36.10 | 2 | 269.2 | 2.9 | 101.0 | 13.4 |
| 2 3 4 | 2.4699 | 36.34 | 2 | 161.0 | 1.0 | 81.7 | 8.7 |
| −2 3 4 | 2.4593 | 36.51 | 2 | 258.8 | 2.6 | 104.1 | 14.0 |
| −2 4 1 | 2.4260 | 37.03 | 2 | 279.2 | 3.0 | 35.7 | 1.6 |
| 0 5 0 | 2.4221 | 37.09 | 2 | 199.9 | 1.5 | 49.2 | 3.0 |
| 1 −2 4 | 2.4164 | 37.18 | 2 | 528.9 | 10.6 | 88.9 | 9.9 |
| 1 2 −4 | 2.4135 | 37.22 | 2 | 585.6 | 13.0 | 99.1 | 12.2 |
| 3 −1 0 | 2.3958 | 37.51 | 2 | 124.8 | 0.6 | 59.2 | 4.3 |
| 1 5 4 | 2.3645 | 38.02 | 2 | 370.8 | 5.0 | 71.5 | 6.1 |
| −1 5 4 | 2.3591 | 38.12 | 2 | 312.3 | 3.5 | 63.8 | 4.9 |
| 1 1 −5 | 2.3206 | 38.77 | 2 | 258.7 | 2.3 | 51.4 | 3.1 |
| 2 −1 4 | 2.3127 | 38.91 | 2 | 100.5 | 0.3 | 57.5 | 3.8 |
| 2 1 −4 | 2.3069 | 39.01 | 2 | 39.8 | 0.1 | 65.5 | 4.9 |
| 1 5 0 | 2.3008 | 39.12 | 2 | 179.3 | 1.1 | 68.3 | 5.3 |
| 1 −5 0 | 2.2990 | 39.15 | 2 | 252.8 | 2.2 | 78.7 | 7.1 |
| 2 4 4 | 2.2807 | 39.48 | 2 | 125.3 | 0.5 | 60.1 | 4.0 |
| −2 4 4 | 2.2716 | 39.64 | 2 | 76.4 | 0.2 | 63.2 | 4.4 |
| 3 2 0 | 2.2680 | 39.71 | 2 | 192.4 | 1.2 | 111.3 | 13.7 |
| 3 −2 0 | 2.2659 | 39.75 | 2 | 140.2 | 0.6 | 95.7 | 10.1 |
| 0 6 3 | 2.1962 | 41.07 | 2 | 320.8 | 3.1 | 24.9 | 0.6 |
| 3 2 3 | 2.1632 | 41.72 | 2 | 302.0 | 2.7 | 57.8 | 3.4 |
| −3 2 3 | 2.1554 | 41.88 | 2 | 342.9 | 3.4 | 65.7 | 4.4 |
| 0 4 −3 | 2.1516 | 41.96 | 2 | 502.5 | 7.3 | 61.9 | 3.8 |
| 0 6 4 | 2.1499 | 41.99 | 2 | 464.0 | 6.2 | 26.5 | 0.7 |
| 3 0 −3 | 2.1477 | 42.04 | 2 | 308.9 | 2.8 | 56.4 | 3.2 |
| 1 −3 4 | 2.1095 | 42.83 | 2 | 286.4 | 2.3 | 64.2 | 4.0 |
| 1 3 −4 | 2.1078 | 42.87 | 2 | 222.3 | 1.4 | 55.2 | 2.9 |
| 0 2 7 | 2.1045 | 42.94 | 2 | 575.7 | 9.1 | 112.2 | 12.2 |
| 0 3 7 | 2.1034 | 42.97 | 2 | 590.0 | 9.6 | 113.8 | 12.5 |
| −1 6 3 | 2.1022 | 42.99 | 2 | 311.5 | 2.7 | 61.8 | 3.7 |
| 2 −2 4 | 2.0997 | 43.04 | 2 | 144.6 | 0.6 | 61.2 | 3.6 |
| 3 3 0 | 2.0924 | 43.20 | 2 | 528.5 | 7.6 | 146.8 | 20.6 |
| 3 −3 0 | 2.0900 | 43.26 | 2 | 552.0 | 8.3 | 153.9 | 22.6 |
| 1 6 4 | 2.0651 | 43.80 | 2 | 373.9 | 3.7 | 81.9 | 6.2 |
| −1 6 4 | 2.0612 | 43.89 | 2 | 327.1 | 2.8 | 76.0 | 5.4 |
| 3 1 −3 | 2.0496 | 44.15 | 2 | 353.1 | 3.2 | 57.3 | 3.0 |
| 3 1 4 | 2.0377 | 44.42 | 2 | 702.9 | 12.6 | 136.0 | 16.8 |
| 3 2 4 | 2.0334 | 44.52 | 2 | 392.3 | 3.9 | 81.1 | 6.0 |
| −3 1 4 | 2.0303 | 44.59 | 2 | 592.8 | 8.9 | 116.8 | 12.3 |
| −3 2 4 | 2.0253 | 44.71 | 2 | 543.0 | 7.4 | 105.1 | 9.9 |
| 2 5 0 | 2.0223 | 44.78 | 2 | 399.8 | 4.0 | 63.8 | 3.6 |
| 3 0 4 | 1.9864 | 45.63 | 2 | 429.4 | 4.4 | 80.8 | 5.7 |
| 3 0 −4 | 1.9802 | 45.79 | 2 | 349.4 | 2.9 | 73.5 | 4.7 |
| 3 3 4 | 1.9744 | 45.93 | 2 | 455.1 | 4.9 | 92.2 | 7.3 |
| −3 3 4 | 1.9663 | 46.13 | 2 | 351.8 | 2.9 | 77.4 | 5.1 |
| 3 4 1 | 1.9539 | 46.44 | 2 | 208.9 | 1.0 | 60.2 | 3.1 |
| 0 4 −4 | 1.9126 | 47.50 | 2 | 311.0 | 2.1 | 120.6 | 11.8 |
| 3 4 0 | 1.9033 | 47.75 | 2 | 351.5 | 2.7 | 69.3 | 3.9 |
| 3 −4 0 | 1.9009 | 47.81 | 2 | 384.3 | 3.2 | 79.2 | 5.0 |
| 3 −1 4 | 1.8909 | 48.08 | 2 | 405.1 | 3.5 | 95.6 | 7.3 |
| 2 −3 4 | 1.8888 | 48.14 | 2 | 372.8 | 3.0 | 86.0 | 5.9 |
| 2 3 −4 | 1.8864 | 48.20 | 2 | 417.6 | 3.7 | 103.8 | 8.5 |
| 3 1 −4 | 1.8861 | 48.21 | 2 | 490.8 | 5.1 | 104.7 | 8.7 |
| 0 7 3 | 1.8849 | 48.24 | 2 | 255.1 | 1.4 | 87.2 | 6.0 |
| −2 6 3 | 1.8816 | 48.33 | 2 | 403.6 | 3.4 | 85.8 | 5.8 |
| 3 4 4 | 1.8738 | 48.55 | 2 | 552.9 | 6.4 | 120.0 | 11.2 |
| 0 7 4 | 1.8711 | 48.62 | 2 | 535.3 | 6.0 | 157.9 | 19.4 |
| −3 4 4 | 1.8662 | 48.76 | 2 | 506.6 | 5.3 | 110.3 | 9.4 |
| 2 6 4 | 1.8575 | 49.00 | 2 | 312.3 | 2.0 | 78.4 | 4.7 |
| −2 6 4 | 1.8519 | 49.16 | 2 | 253.9 | 1.3 | 62.6 | 3.0 |
| 0 5 −3 | 1.8510 | 49.18 | 2 | 412.7 | 3.4 | 109.9 | 9.2 |
| 0 3 8 | 1.8474 | 49.29 | 2 | 564.7 | 6.4 | 182.7 | 25.4 |
| 4 0 0 | 1.8336 | 49.68 | 2 | 604.9 | 7.2 | 90.5 | 6.2 |
| 0 2 8 | 1.8331 | 49.70 | 2 | 399.5 | 3.2 | 132.7 | 13.2 |
| 0 7 5 | 1.8236 | 49.97 | 2 | 272.5 | 1.5 | 72.1 | 3.9 |
| 0 4 8 | 1.8195 | 50.09 | 2 | 312.7 | 1.9 | 107.8 | 8.6 |
| 4 1 0 | 1.8133 | 50.28 | 2 | 425.2 | 3.5 | 79.8 | 4.7 |
| 4 −1 0 | 1.8126 | 50.30 | 2 | 383.5 | 2.8 | 71.4 | 3.8 |
| 0 1 −7 | 1.8052 | 50.52 | 2 | 489.8 | 4.6 | 81.8 | 4.9 |
| 0 6 7 | 1.8001 | 50.67 | 2 | 316.2 | 1.9 | 65.5 | 3.1 |
| 0 1 8 | 1.7794 | 51.30 | 2 | 308.4 | 1.7 | 84.6 | 5.1 |
| 3 −2 4 | 1.7690 | 51.63 | 2 | 456.4 | 3.8 | 92.7 | 6.1 |
| 3 2 −4 | 1.7655 | 51.74 | 2 | 483.9 | 4.2 | 101.3 | 7.2 |
| 0 5 8 | 1.7548 | 52.08 | 2 | 339.0 | 2.0 | 76.1 | 4.0 |
| 3 5 4 | 1.7494 | 52.25 | 2 | 324.9 | 1.9 | 73.2 | 3.7 |
| −3 5 4 | 1.7428 | 52.46 | 2 | 364.8 | 2.3 | 78.6 | 4.2 |
| −2 3 8 | 1.6471 | 55.77 | 2 | 437.4 | 2.9 | 50.5 | 1.6 |
| 2 7 0 | 1.5655 | 58.95 | 2 | 358.9 | 1.7 | 101.3 | 5.9 |
| 2 −7 0 | 1.5639 | 59.02 | 2 | 403.0 | 2.2 | 104.7 | 6.3 |
| 3 6 0 | 1.5575 | 59.28 | 2 | 403.2 | 2.2 | 79.2 | 3.6 |
| 3 −6 0 | 1.5555 | 59.37 | 2 | 405.6 | 2.2 | 81.3 | 3.7 |
| 2 7 −1 | 1.4950 | 62.03 | 2 | 277.5 | 0.9 | 83.0 | 3.6 |
| 2 −7 1 | 1.4940 | 62.07 | 2 | 240.1 | 0.7 | 85.8 | 3.9 |
| 3 −1 7 | 1.4542 | 63.97 | 2 | 329.8 | 1.2 | 80.2 | 3.3 |
| 3 6 7 | 1.4525 | 64.05 | 2 | 357.4 | 1.4 | 83.5 | 3.5 |
| 3 1 −7 | 1.4502 | 64.17 | 2 | 337.3 | 1.3 | 92.3 | 4.3 |
| 2 8 1 | 1.4481 | 64.27 | 2 | 296.9 | 1.0 | 90.4 | 4.1 |
| −3 6 7 | 1.4466 | 64.35 | 2 | 435.3 | 2.1 | 97.4 | 4.8 |
| 3 1 8 | 1.4412 | 64.62 | 2 | 109.5 | 0.1 | 89.2 | 4.0 |
| −3 1 8 | 1.4362 | 64.87 | 2 | 106.1 | 0.1 | 85.1 | 3.6 |
| 3 5 8 | 1.4285 | 65.26 | 2 | 124.5 | 0.2 | 95.5 | 4.5 |
| 3 0 8 | 1.3956 | 67.00 | 2 | 175.1 | 0.3 | 106.3 | 5.4 |
| 3 0 −8 | 1.3913 | 67.24 | 2 | 174.3 | 0.3 | 94.2 | 4.2 |
| 3 6 8 | 1.3785 | 67.95 | 2 | 272.9 | 0.7 | 116.0 | 6.3 |
| −3 6 8 | 1.3729 | 68.26 | 2 | 205.9 | 0.4 | 108.9 | 5.5 |

### Limits

As a test, six supercells were drawn from the harmonic phonons' own distribution of displacements, with zero-point motion. This is the rms force that the harmonic constants miss in them, as a share of the whole, at the first of 100, 300 and 600 K where it passes 40%. The test's supercell is smaller than the phonons', and has harmonic constants of its own. A large share need not shift an element's mean frequency much.

| T (K) | All atoms of S3 | F | Zn | Te | Ce |
| --- | --- | --- | --- | --- | --- |
| 600 | 37% | 37% | 44% | 32% | 37% |

Texture, absorption, anomalous scattering and diffuse scattering are left out. The neutron pattern is the nuclei's alone, with no magnetic lines. For Zn in S3 44% of the rms force isn't harmonic at 600 K, so that element's motion is rough from there. No separate long-range electric term is added to the phonons, so the splitting of longitudinal from transverse optical modes is missing at Γ and rough near it.

DFT did not finish relaxing S3, so its peaks' angles, and their shifts in the learned potential's cell, are for a cell that isn't at DFT's minimum.

## Local structure and the atoms' vibrations of polymorph S3

The phonons here are calculated in the learned interatomic potential that was used for the structure search.

Total scattering and X-ray absorption fine structure see distances between atoms, blurred by vibration. Neighbours tend to move together, so the blur is less than their separate motions would give. For two atoms joined by the unit vector d, the mean square relative displacement is σ² = d·U₁·d + d·U₂·d − 2⟨(d·u₁)(d·u₂)⟩, where U is an atom's own mean square displacement and the last term is summed over all the phonons with their phases.

### Polymorph S3

The phonons are the learned potential's, from a supercell of 1980 atoms and a mesh of 10×6×6 wave vectors. Distances are those of its static structure, with no thermal expansion.

#### Near contacts

Each row is a set of contacts that symmetry makes equal, in the first shell of its two elements. Two elements are listed if their shortest distance is within 1.25 times the larger of their nearest-neighbour distances. A shell ends at the widest gap in their distances that begins within 1.35 times the shortest. σ² is in Å². The last column is the share of the two atoms' separate motion at 300 K that their moving together removes.

| Pair | Length (Å) | In the primitive cell | σ² at 20 K | σ² at 100 K | σ² at 200 K | σ² at 300 K | σ² at 450 K | σ² at 600 K | Correlation |
| --- | --- | --- | --- | --- | --- | --- | --- | --- | --- |
| Zn–F | 2.051 | 1 | 0.0039 | 0.0044 | 0.0058 | 0.0077 | 0.0108 | 0.0140 | 68% |
| Zn–F | 2.067 | 1 | 0.0042 | 0.0048 | 0.0065 | 0.0087 | 0.0123 | 0.0161 | 64% |
| Zn–F | 2.085 | 1 | 0.0044 | 0.0051 | 0.0071 | 0.0097 | 0.0138 | 0.0180 | 62% |
| Zn–F | 2.109 | 1 | 0.0046 | 0.0054 | 0.0077 | 0.0105 | 0.0150 | 0.0197 | 60% |
| Ce–F | 2.279 | 1 | 0.0029 | 0.0030 | 0.0036 | 0.0045 | 0.0061 | 0.0078 | 77% |
| Ce–F | 2.284 | 1 | 0.0030 | 0.0031 | 0.0037 | 0.0047 | 0.0064 | 0.0082 | 75% |
| Ce–F | 2.300 | 1 | 0.0031 | 0.0032 | 0.0040 | 0.0051 | 0.0070 | 0.0090 | 76% |
| Ce–F | 2.302 | 1 | 0.0031 | 0.0032 | 0.0039 | 0.0050 | 0.0069 | 0.0089 | 74% |
| Ce–F | 2.308 | 1 | 0.0032 | 0.0033 | 0.0040 | 0.0051 | 0.0070 | 0.0090 | 76% |
| Ce–F | 2.309 | 1 | 0.0032 | 0.0033 | 0.0040 | 0.0051 | 0.0071 | 0.0091 | 79% |
| Ce–F | 2.313 | 1 | 0.0032 | 0.0033 | 0.0041 | 0.0053 | 0.0073 | 0.0094 | 75% |
| Ce–F | 2.325 | 1 | 0.0033 | 0.0034 | 0.0043 | 0.0055 | 0.0077 | 0.0099 | 74% |
| Ce–F | 2.367 | 1 | 0.0033 | 0.0035 | 0.0044 | 0.0057 | 0.0079 | 0.0102 | 61% |
| Ce–F | 2.383 | 1 | 0.0033 | 0.0036 | 0.0045 | 0.0059 | 0.0082 | 0.0107 | 64% |
| Ce–F | 2.383 | 1 | 0.0034 | 0.0036 | 0.0047 | 0.0061 | 0.0085 | 0.0111 | 61% |
| Ce–F | 2.384 | 1 | 0.0034 | 0.0036 | 0.0047 | 0.0061 | 0.0085 | 0.0111 | 63% |
| Ce–F | 2.390 | 1 | 0.0034 | 0.0037 | 0.0048 | 0.0063 | 0.0087 | 0.0114 | 60% |
| Ce–F | 2.392 | 1 | 0.0035 | 0.0038 | 0.0049 | 0.0064 | 0.0089 | 0.0116 | 62% |
| Ce–F | 2.402 | 1 | 0.0035 | 0.0038 | 0.0049 | 0.0065 | 0.0091 | 0.0119 | 62% |
| Ce–F | 2.404 | 1 | 0.0034 | 0.0036 | 0.0047 | 0.0061 | 0.0086 | 0.0111 | 57% |
| Ce–F | 2.405 | 1 | 0.0036 | 0.0039 | 0.0052 | 0.0068 | 0.0096 | 0.0125 | 62% |
| Ce–F | 2.411 | 1 | 0.0036 | 0.0039 | 0.0050 | 0.0067 | 0.0094 | 0.0122 | 57% |
| Ce–F | 2.412 | 1 | 0.0037 | 0.0040 | 0.0053 | 0.0071 | 0.0100 | 0.0131 | 58% |
| Ce–F | 2.416 | 1 | 0.0035 | 0.0038 | 0.0049 | 0.0065 | 0.0091 | 0.0118 | 58% |
| Ce–F | 2.416 | 1 | 0.0036 | 0.0039 | 0.0051 | 0.0068 | 0.0096 | 0.0124 | 59% |
| Ce–F | 2.419 | 1 | 0.0035 | 0.0038 | 0.0050 | 0.0066 | 0.0093 | 0.0120 | 58% |
| Ce–F | 2.420 | 1 | 0.0037 | 0.0040 | 0.0053 | 0.0071 | 0.0100 | 0.0130 | 62% |
| Ce–F | 2.421 | 1 | 0.0036 | 0.0039 | 0.0051 | 0.0068 | 0.0095 | 0.0124 | 55% |
| Ce–F | 2.421 | 1 | 0.0035 | 0.0038 | 0.0050 | 0.0066 | 0.0093 | 0.0121 | 58% |
| Ce–F | 2.421 | 1 | 0.0036 | 0.0039 | 0.0051 | 0.0067 | 0.0094 | 0.0122 | 64% |
| Ce–F | 2.422 | 1 | 0.0038 | 0.0042 | 0.0056 | 0.0076 | 0.0107 | 0.0140 | 59% |
| Ce–F | 2.422 | 1 | 0.0037 | 0.0041 | 0.0054 | 0.0072 | 0.0102 | 0.0132 | 57% |
| Ce–F | 2.428 | 1 | 0.0037 | 0.0041 | 0.0054 | 0.0072 | 0.0102 | 0.0133 | 58% |
| Ce–F | 2.430 | 1 | 0.0038 | 0.0042 | 0.0056 | 0.0075 | 0.0106 | 0.0139 | 67% |
| Ce–F | 2.431 | 1 | 0.0036 | 0.0039 | 0.0052 | 0.0069 | 0.0097 | 0.0126 | 55% |
| Ce–F | 2.435 | 1 | 0.0037 | 0.0041 | 0.0055 | 0.0073 | 0.0103 | 0.0134 | 56% |
| Ce–F | 2.436 | 1 | 0.0037 | 0.0040 | 0.0054 | 0.0071 | 0.0101 | 0.0131 | 57% |
| Ce–F | 2.436 | 1 | 0.0037 | 0.0041 | 0.0054 | 0.0072 | 0.0102 | 0.0133 | 55% |
| Ce–F | 2.438 | 1 | 0.0037 | 0.0041 | 0.0055 | 0.0073 | 0.0103 | 0.0135 | 56% |
| Ce–F | 2.440 | 1 | 0.0039 | 0.0043 | 0.0058 | 0.0077 | 0.0110 | 0.0143 | 53% |
| Ce–F | 2.442 | 1 | 0.0038 | 0.0042 | 0.0057 | 0.0076 | 0.0107 | 0.0140 | 51% |
| Ce–F | 2.444 | 1 | 0.0040 | 0.0044 | 0.0060 | 0.0082 | 0.0116 | 0.0151 | 53% |
| Ce–F | 2.446 | 1 | 0.0040 | 0.0044 | 0.0060 | 0.0081 | 0.0114 | 0.0149 | 60% |
| Ce–F | 2.448 | 1 | 0.0039 | 0.0042 | 0.0057 | 0.0077 | 0.0109 | 0.0142 | 61% |
| Ce–F | 2.448 | 1 | 0.0039 | 0.0043 | 0.0058 | 0.0078 | 0.0111 | 0.0145 | 52% |
| Ce–F | 2.450 | 1 | 0.0038 | 0.0042 | 0.0057 | 0.0077 | 0.0109 | 0.0142 | 53% |
| Ce–F | 2.450 | 1 | 0.0039 | 0.0043 | 0.0058 | 0.0078 | 0.0111 | 0.0145 | 61% |
| Ce–F | 2.451 | 1 | 0.0040 | 0.0045 | 0.0061 | 0.0083 | 0.0118 | 0.0154 | 59% |
| Ce–F | 2.456 | 1 | 0.0038 | 0.0042 | 0.0056 | 0.0075 | 0.0107 | 0.0139 | 53% |
| Ce–F | 2.457 | 1 | 0.0038 | 0.0043 | 0.0058 | 0.0078 | 0.0110 | 0.0144 | 50% |
| Ce–F | 2.460 | 1 | 0.0038 | 0.0042 | 0.0057 | 0.0077 | 0.0109 | 0.0142 | 54% |
| Ce–F | 2.461 | 1 | 0.0041 | 0.0046 | 0.0064 | 0.0086 | 0.0123 | 0.0160 | 50% |
| Ce–F | 2.464 | 1 | 0.0039 | 0.0043 | 0.0058 | 0.0078 | 0.0110 | 0.0144 | 50% |
| Ce–F | 2.466 | 1 | 0.0041 | 0.0047 | 0.0065 | 0.0088 | 0.0126 | 0.0165 | 55% |
| Ce–F | 2.468 | 1 | 0.0040 | 0.0045 | 0.0063 | 0.0085 | 0.0121 | 0.0158 | 51% |
| Ce–F | 2.477 | 1 | 0.0043 | 0.0048 | 0.0068 | 0.0093 | 0.0133 | 0.0174 | 45% |
| Ce–F | 2.483 | 1 | 0.0042 | 0.0047 | 0.0066 | 0.0089 | 0.0128 | 0.0167 | 46% |
| Ce–F | 2.484 | 1 | 0.0042 | 0.0049 | 0.0069 | 0.0094 | 0.0135 | 0.0177 | 53% |
| Ce–F | 2.488 | 1 | 0.0041 | 0.0047 | 0.0065 | 0.0088 | 0.0126 | 0.0165 | 48% |
| Ce–F | 2.489 | 1 | 0.0042 | 0.0047 | 0.0066 | 0.0090 | 0.0129 | 0.0169 | 48% |
| Ce–F | 2.494 | 1 | 0.0041 | 0.0047 | 0.0067 | 0.0091 | 0.0130 | 0.0171 | 54% |
| Ce–F | 2.499 | 1 | 0.0043 | 0.0049 | 0.0070 | 0.0095 | 0.0137 | 0.0179 | 54% |
| Ce–F | 2.500 | 1 | 0.0044 | 0.0051 | 0.0073 | 0.0100 | 0.0144 | 0.0189 | 52% |
| Ce–F | 2.504 | 1 | 0.0044 | 0.0051 | 0.0073 | 0.0099 | 0.0143 | 0.0187 | 45% |
| Ce–F | 2.505 | 1 | 0.0043 | 0.0049 | 0.0070 | 0.0095 | 0.0137 | 0.0179 | 44% |
| Ce–F | 2.509 | 1 | 0.0044 | 0.0051 | 0.0073 | 0.0100 | 0.0144 | 0.0188 | 45% |
| Ce–F | 2.510 | 1 | 0.0043 | 0.0050 | 0.0071 | 0.0097 | 0.0139 | 0.0182 | 45% |
| Ce–F | 2.535 | 1 | 0.0047 | 0.0055 | 0.0081 | 0.0113 | 0.0162 | 0.0213 | 40% |
| Zn–Te | 2.537 | 1 | 0.0018 | 0.0021 | 0.0030 | 0.0041 | 0.0059 | 0.0077 | 84% |
| Zn–Te | 2.571 | 1 | 0.0020 | 0.0023 | 0.0035 | 0.0049 | 0.0070 | 0.0092 | 83% |
| Zn–Te | 2.576 | 1 | 0.0020 | 0.0023 | 0.0034 | 0.0048 | 0.0069 | 0.0091 | 85% |
| Zn–Te | 2.576 | 1 | 0.0020 | 0.0023 | 0.0034 | 0.0047 | 0.0067 | 0.0089 | 84% |
| Zn–Te | 2.577 | 1 | 0.0019 | 0.0022 | 0.0033 | 0.0045 | 0.0065 | 0.0086 | 87% |
| Zn–Te | 2.582 | 1 | 0.0021 | 0.0024 | 0.0037 | 0.0052 | 0.0075 | 0.0099 | 87% |
| Zn–Te | 2.584 | 1 | 0.0020 | 0.0024 | 0.0036 | 0.0050 | 0.0073 | 0.0096 | 88% |
| Zn–Te | 2.589 | 1 | 0.0020 | 0.0024 | 0.0035 | 0.0049 | 0.0071 | 0.0093 | 83% |
| Zn–Te | 2.591 | 1 | 0.0019 | 0.0022 | 0.0033 | 0.0045 | 0.0066 | 0.0086 | 85% |
| Zn–Te | 2.598 | 1 | 0.0021 | 0.0024 | 0.0037 | 0.0051 | 0.0074 | 0.0098 | 81% |
| Zn–Te | 2.600 | 1 | 0.0020 | 0.0024 | 0.0036 | 0.0050 | 0.0072 | 0.0095 | 85% |
| Zn–Te | 2.604 | 1 | 0.0021 | 0.0025 | 0.0037 | 0.0052 | 0.0076 | 0.0100 | 82% |
| Zn–Te | 2.607 | 1 | 0.0022 | 0.0026 | 0.0040 | 0.0057 | 0.0083 | 0.0109 | 80% |
| Zn–Te | 2.608 | 1 | 0.0021 | 0.0025 | 0.0038 | 0.0053 | 0.0077 | 0.0102 | 79% |
| Zn–Te | 2.610 | 1 | 0.0021 | 0.0025 | 0.0038 | 0.0054 | 0.0078 | 0.0103 | 79% |
| Zn–Te | 2.610 | 1 | 0.0022 | 0.0026 | 0.0039 | 0.0055 | 0.0080 | 0.0105 | 79% |
| Zn–Te | 2.612 | 1 | 0.0021 | 0.0025 | 0.0038 | 0.0054 | 0.0078 | 0.0103 | 81% |
| Zn–Te | 2.612 | 1 | 0.0021 | 0.0025 | 0.0038 | 0.0054 | 0.0078 | 0.0103 | 84% |
| Zn–Te | 2.620 | 1 | 0.0022 | 0.0026 | 0.0040 | 0.0057 | 0.0082 | 0.0109 | 81% |
| Zn–Te | 2.623 | 1 | 0.0022 | 0.0027 | 0.0041 | 0.0057 | 0.0084 | 0.0110 | 80% |
| Zn–Te | 2.623 | 1 | 0.0022 | 0.0027 | 0.0041 | 0.0058 | 0.0085 | 0.0112 | 75% |
| Zn–Te | 2.624 | 1 | 0.0022 | 0.0026 | 0.0040 | 0.0056 | 0.0082 | 0.0108 | 78% |
| Zn–Te | 2.629 | 1 | 0.0022 | 0.0027 | 0.0042 | 0.0059 | 0.0086 | 0.0113 | 79% |
| Zn–Te | 2.630 | 1 | 0.0023 | 0.0028 | 0.0044 | 0.0062 | 0.0091 | 0.0120 | 84% |
| Zn–Te | 2.635 | 1 | 0.0023 | 0.0028 | 0.0044 | 0.0062 | 0.0091 | 0.0119 | 78% |
| Zn–Te | 2.636 | 1 | 0.0023 | 0.0028 | 0.0043 | 0.0061 | 0.0089 | 0.0118 | 78% |
| Zn–Te | 2.639 | 1 | 0.0023 | 0.0028 | 0.0044 | 0.0062 | 0.0091 | 0.0119 | 78% |
| Zn–Te | 2.640 | 1 | 0.0022 | 0.0027 | 0.0042 | 0.0059 | 0.0086 | 0.0114 | 77% |
| Zn–Te | 2.640 | 1 | 0.0023 | 0.0028 | 0.0044 | 0.0063 | 0.0092 | 0.0121 | 80% |
| Zn–Te | 2.642 | 1 | 0.0023 | 0.0028 | 0.0044 | 0.0062 | 0.0090 | 0.0119 | 76% |
| Zn–Te | 2.649 | 1 | 0.0024 | 0.0030 | 0.0047 | 0.0067 | 0.0098 | 0.0130 | 74% |
| Zn–Te | 2.661 | 1 | 0.0024 | 0.0030 | 0.0048 | 0.0069 | 0.0101 | 0.0133 | 75% |
| Zn–Te | 2.668 | 1 | 0.0024 | 0.0030 | 0.0048 | 0.0068 | 0.0099 | 0.0131 | 74% |
| Zn–Te | 2.677 | 1 | 0.0025 | 0.0032 | 0.0052 | 0.0074 | 0.0109 | 0.0144 | 76% |
| Zn–Te | 2.696 | 1 | 0.0026 | 0.0033 | 0.0054 | 0.0077 | 0.0113 | 0.0149 | 73% |
| Zn–Te | 2.701 | 1 | 0.0026 | 0.0034 | 0.0056 | 0.0081 | 0.0118 | 0.0157 | 71% |
| Zn–Te | 2.706 | 1 | 0.0025 | 0.0033 | 0.0054 | 0.0077 | 0.0112 | 0.0149 | 74% |
| Zn–Te | 2.718 | 1 | 0.0028 | 0.0039 | 0.0065 | 0.0094 | 0.0138 | 0.0183 | 77% |
| Zn–Te | 2.719 | 1 | 0.0027 | 0.0037 | 0.0062 | 0.0089 | 0.0130 | 0.0173 | 69% |
| Zn–Te | 2.725 | 1 | 0.0028 | 0.0039 | 0.0066 | 0.0095 | 0.0140 | 0.0185 | 79% |
| Zn–Te | 2.744 | 1 | 0.0029 | 0.0042 | 0.0070 | 0.0102 | 0.0150 | 0.0199 | 70% |
| Te–Te | 2.756 | 1 | 0.0014 | 0.0017 | 0.0025 | 0.0035 | 0.0050 | 0.0066 | 85% |
| Te–Te | 2.758 | 1 | 0.0014 | 0.0017 | 0.0025 | 0.0035 | 0.0052 | 0.0068 | 88% |
| Te–Te | 2.776 | 1 | 0.0016 | 0.0019 | 0.0029 | 0.0041 | 0.0060 | 0.0080 | 83% |
| Te–Te | 2.822 | 1 | 0.0018 | 0.0024 | 0.0039 | 0.0055 | 0.0081 | 0.0108 | 79% |

Where a shell is narrow, a measurement sees its thermal σ² and the static variance of its lengths added together. By kind, and split at any gap of over 0.2 Å, these are:

| Pair | Contacts in the primitive cell | Mean length (Å) | Static variance (Å²) | Thermal σ² at 20 K (Å²) | At 300 K | Range of lengths (Å) | Range of σ² at 300 K |
| --- | --- | --- | --- | --- | --- | --- | --- |
| Zn–F | 4 | 2.078 | 0.0005 | 0.0043 | 0.0091 | 2.051 to 2.109 | 0.0077 to 0.0105 |
| Ce–F | 64 | 2.426 | 0.0035 | 0.0038 | 0.0074 | 2.279 to 2.535 | 0.0045 to 0.0113 |
| Zn–Te | 41 | 2.631 | 0.0022 | 0.0022 | 0.0061 | 2.537 to 2.744 | 0.0041 to 0.0102 |
| Te–Te | 4 | 2.778 | 0.0007 | 0.0015 | 0.0042 | 2.756 to 2.822 | 0.0035 to 0.0055 |

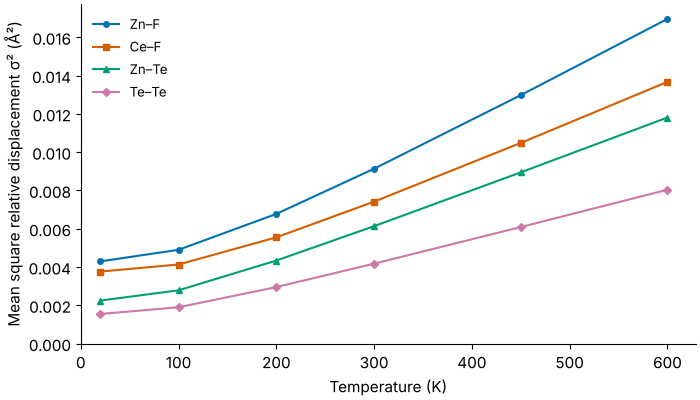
The mean σ² of each kind of near contact in S3. A stiff bond has a small value that rises slowly.

#### Pair distribution

Every pair within 13.5 Å adds a Gaussian of variance σ² at its distance. With ρᵢⱼ(r) the pairs of two elements per Å and per atom, each counted from both of its atoms, ρ the atoms per Å³ and w an element's weight, G(r) = Σ wᵢ·wⱼ·ρᵢⱼ(r)/(⟨w⟩²·r) − 4πr·ρ. Here ρ = 1/21.619. For X-rays w is taken as the atomic number, and for neutrons it is the natural element's scattering length in pymatgen's table. At 300 K, in 1/Å²:

| r (Å) | X-rays | neutrons |
| --- | --- | --- |
| 1.20 | −0.70 | −0.70 |
| 1.30 | −0.76 | −0.76 |
| 1.40 | −0.81 | −0.81 |
| 1.50 | −0.87 | −0.87 |
| 1.60 | −0.93 | −0.93 |
| 1.70 | −0.99 | −0.99 |
| 1.80 | −1.05 | −1.04 |
| 1.90 | −1.09 | −1.05 |
| 2.00 | −1.11 | −0.95 |
| 2.10 | −1.14 | −0.95 |
| 2.20 | −1.06 | −0.86 |
| 2.30 | −0.39 | 0.22 |
| 2.40 | 0.46 | 1.63 |
| 2.50 | 1.34 | 2.25 |
| 2.60 | 2.80 | 3.19 |
| 2.70 | 1.49 | 2.15 |
| 2.80 | −0.17 | 0.36 |
| 2.90 | −1.31 | −0.58 |
| 3.00 | −1.54 | −0.73 |
| 3.10 | −1.49 | −0.82 |
| 3.20 | −1.26 | −0.90 |
| 3.30 | −0.84 | −0.81 |
| 3.40 | −0.68 | −0.67 |
| 3.50 | −0.85 | −0.54 |
| 3.60 | −0.66 | −0.30 |
| 3.70 | 0.28 | 0.04 |
| 3.80 | 0.09 | −0.02 |
| 3.90 | −0.19 | −0.23 |
| 4.00 | 1.18 | −0.12 |
| 4.10 | 2.51 | 0.11 |
| 4.20 | 1.49 | 0.23 |
| 4.30 | 1.26 | 0.97 |
| 4.40 | 1.44 | 1.71 |
| 4.50 | 1.26 | 1.72 |
| 4.60 | 0.59 | 1.03 |
| 4.70 | −0.15 | 0.14 |
| 4.80 | −0.53 | −0.57 |
| 4.90 | −0.43 | −0.81 |
| 5.00 | −0.12 | −0.64 |
| 5.10 | −0.08 | −0.52 |
| 5.20 | −0.39 | −0.55 |
| 5.30 | −0.67 | −0.54 |
| 5.40 | −0.80 | −0.55 |
| 5.50 | −0.78 | −0.56 |
| 5.60 | −0.68 | −0.42 |
| 5.70 | −0.51 | −0.07 |
| 5.80 | −0.24 | 0.45 |
| 5.90 | 0.05 | 0.75 |
| 6.00 | 0.28 | 0.66 |
| 6.10 | 0.55 | 0.66 |
| 6.20 | 0.79 | 0.92 |
| 6.30 | 0.68 | 0.80 |
| 6.40 | 0.19 | 0.12 |
| 6.50 | −0.12 | −0.45 |
| 6.60 | 0.15 | −0.57 |
| 6.70 | −0.08 | −0.57 |
| 6.80 | −0.96 | −0.72 |
| 6.90 | −1.28 | −0.86 |
| 7.00 | −1.16 | −0.88 |
| 7.10 | −0.77 | −0.58 |
| 7.20 | 0.03 | 0.01 |
| 7.30 | 0.60 | 0.36 |
| 7.40 | 0.54 | 0.27 |
| 7.50 | 0.18 | 0.10 |
| 7.60 | −0.13 | 0.14 |
| 7.70 | −0.12 | 0.31 |
| 7.80 | −0.13 | 0.34 |
| 7.90 | −0.29 | 0.23 |
| 8.00 | −0.30 | 0.19 |

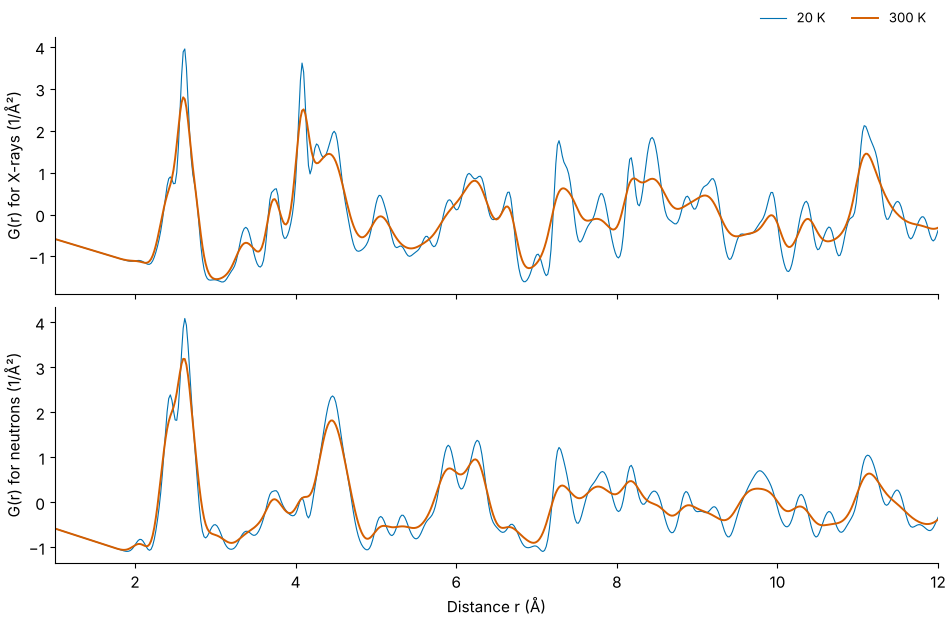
The reduced pair distribution function of S3 at 20 and 300 K, weighted for X-rays and for neutrons. The peaks' widths come from harmonic vibration alone, with no instrument's blur.

#### Kinetic energies and isotopes

An atom's kinetic energy K is half of its share of every mode's energy, and its mean force constant is its mass times its mean square angular frequency. K exceeds the classical 3kT/2 by an amount that, when hot, goes as the force constant over the mass, so among one element's sites the stiffest draws the heavy isotopes most. Modes too soft to count elsewhere are given their classical energy here. For a nominal isotope one unit heavier than the element's mean mass m, whether or not it has one, ln β = (K/kT − 3/2)/(m + 1), to first order in the mass. For the first site below at 300 K that is (44.691/25.852 − 1.5)/(19.00 + 1) = 11.44×10⁻³. Between two phases at equilibrium the difference of their 1000 ln β is the vibrational part of the fractionation, per thousand. In the heaviest elements the nucleus's size matters more.

| Element | Atoms | Nearest neighbour (Å) | K at 20 K (meV) | K at 300 K | K at 600 K | Force constant (N/m) | 1000 ln β at 300 K | At 600 K |
| --- | --- | --- | --- | --- | --- | --- | --- | --- |
| F | 1 | 2.405 | 25.718 | 44.691 | 80.597 | 93 | 11.44 | 2.94 |
| F | 1 | 2.284 | 24.672 | 44.584 | 80.552 | 91 | 11.23 | 2.90 |
| F | 1 | 2.428 | 24.855 | 44.303 | 80.392 | 86 | 10.69 | 2.74 |
| F | 1 | 2.435 | 25.432 | 44.536 | 80.515 | 90 | 11.14 | 2.86 |
| F | 1 | 2.404 | 26.506 | 45.059 | 80.792 | 98 | 12.15 | 3.13 |
| F | 1 | 2.411 | 26.389 | 44.999 | 80.760 | 98 | 12.03 | 3.10 |
| F | 1 | 2.422 | 25.325 | 44.523 | 80.509 | 90 | 11.11 | 2.86 |
| F | 1 | 2.422 | 25.464 | 44.567 | 80.531 | 90 | 11.20 | 2.88 |
| F | 1 | 2.383 | 25.560 | 44.601 | 80.549 | 91 | 11.26 | 2.89 |
| F | 1 | 2.109 | 22.842 | 43.597 | 80.028 | 75 | 9.32 | 2.39 |
| F | 1 | 2.367 | 25.247 | 44.494 | 80.495 | 89 | 11.06 | 2.84 |
| F | 1 | 2.402 | 24.858 | 44.299 | 80.390 | 86 | 10.68 | 2.74 |
| F | 1 | 2.383 | 25.360 | 44.511 | 80.501 | 90 | 11.09 | 2.85 |
| F | 1 | 2.416 | 25.366 | 44.529 | 80.511 | 90 | 11.12 | 2.86 |
| F | 1 | 2.067 | 22.244 | 43.361 | 79.905 | 71 | 8.86 | 2.27 |
| F | 1 | 2.300 | 24.461 | 44.441 | 80.474 | 89 | 10.95 | 2.82 |
| F | 1 | 2.085 | 22.441 | 43.429 | 79.940 | 72 | 9.00 | 2.31 |
| F | 1 | 2.390 | 24.526 | 44.188 | 80.334 | 84 | 10.46 | 2.69 |
| F | 1 | 2.302 | 24.325 | 44.488 | 80.502 | 90 | 11.04 | 2.85 |
| F | 1 | 2.384 | 26.159 | 44.933 | 80.727 | 97 | 11.91 | 3.07 |
| F | 1 | 2.392 | 25.908 | 44.799 | 80.655 | 94 | 11.65 | 3.00 |
| F | 1 | 2.279 | 25.061 | 44.726 | 80.626 | 94 | 11.51 | 2.97 |
| F | 1 | 2.412 | 24.240 | 44.034 | 80.251 | 82 | 10.17 | 2.61 |
| F | 1 | 2.051 | 22.983 | 43.680 | 80.072 | 76 | 9.48 | 2.43 |
| Zn | 1 | 2.109 | 13.494 | 40.582 | 78.468 | 95 | 1.05 | 0.27 |
| Zn | 1 | 2.067 | 13.764 | 40.655 | 78.505 | 99 | 1.09 | 0.28 |
| Zn | 1 | 2.608 | 13.003 | 40.465 | 78.408 | 89 | 0.98 | 0.25 |
| Zn | 1 | 2.610 | 12.727 | 40.369 | 78.359 | 83 | 0.93 | 0.23 |
| Zn | 1 | 2.576 | 13.053 | 40.519 | 78.436 | 92 | 1.01 | 0.26 |
| Zn | 1 | 2.051 | 13.484 | 40.595 | 78.475 | 96 | 1.06 | 0.27 |
| Zn | 1 | 2.537 | 12.770 | 40.618 | 78.488 | 97 | 1.07 | 0.27 |
| Zn | 1 | 2.577 | 12.323 | 40.493 | 78.424 | 90 | 1.00 | 0.25 |
| Zn | 1 | 2.640 | 12.171 | 40.235 | 78.290 | 76 | 0.85 | 0.21 |
| Zn | 1 | 2.584 | 12.385 | 40.503 | 78.429 | 91 | 1.01 | 0.25 |
| Zn | 1 | 2.610 | 13.013 | 40.455 | 78.402 | 88 | 0.98 | 0.25 |
| Zn | 1 | 2.085 | 13.416 | 40.555 | 78.453 | 93 | 1.04 | 0.26 |
| Te | 1 | 2.607 | 9.380 | 39.725 | 78.033 | 97 | 0.28 | 0.07 |
| Te | 1 | 2.636 | 10.366 | 39.873 | 78.107 | 112 | 0.33 | 0.08 |
| Te | 1 | 2.591 | 10.677 | 40.016 | 78.181 | 127 | 0.37 | 0.09 |
| Te | 1 | 2.571 | 9.645 | 39.767 | 78.054 | 101 | 0.30 | 0.07 |
| Te | 1 | 2.582 | 10.271 | 39.872 | 78.107 | 112 | 0.33 | 0.08 |
| Te | 1 | 2.649 | 9.860 | 39.779 | 78.060 | 102 | 0.30 | 0.08 |
| Te | 1 | 2.608 | 10.703 | 39.973 | 78.158 | 122 | 0.36 | 0.09 |
| Te | 1 | 2.624 | 10.752 | 39.969 | 78.156 | 122 | 0.36 | 0.09 |
| Te | 1 | 2.537 | 10.858 | 40.040 | 78.193 | 129 | 0.38 | 0.10 |
| Te | 1 | 2.612 | 9.822 | 39.813 | 78.077 | 106 | 0.31 | 0.08 |
| Te | 1 | 2.576 | 10.584 | 39.955 | 78.149 | 120 | 0.35 | 0.09 |
| Te | 1 | 2.668 | 10.593 | 39.939 | 78.141 | 119 | 0.35 | 0.09 |
| Te | 1 | 2.576 | 9.944 | 39.851 | 78.097 | 110 | 0.32 | 0.08 |
| Te | 1 | 2.589 | 10.394 | 39.895 | 78.119 | 114 | 0.34 | 0.08 |
| Te | 1 | 2.584 | 10.501 | 39.962 | 78.153 | 121 | 0.36 | 0.09 |
| Te | 1 | 2.577 | 10.307 | 39.888 | 78.116 | 114 | 0.33 | 0.08 |
| Ce | 1 | 2.383 | 13.149 | 40.669 | 78.517 | 215 | 0.52 | 0.13 |
| Ce | 1 | 2.313 | 13.246 | 40.734 | 78.551 | 222 | 0.54 | 0.14 |
| Ce | 1 | 2.300 | 13.265 | 40.735 | 78.551 | 222 | 0.54 | 0.14 |
| Ce | 1 | 2.279 | 13.397 | 40.764 | 78.567 | 226 | 0.54 | 0.14 |
| Ce | 1 | 2.302 | 13.385 | 40.787 | 78.579 | 229 | 0.55 | 0.14 |
| Ce | 1 | 2.367 | 13.290 | 40.774 | 78.572 | 227 | 0.55 | 0.14 |
| Ce | 1 | 2.284 | 13.365 | 40.732 | 78.550 | 222 | 0.54 | 0.14 |
| Ce | 1 | 2.309 | 13.115 | 40.785 | 78.578 | 229 | 0.55 | 0.14 |

### Limits

As a test, six supercells were drawn from the harmonic phonons' own distribution of displacements, with zero-point motion. This is the rms force that the harmonic constants miss in them, as a share of the whole, at the first of 100, 300 and 600 K where it passes 40%. The test's supercell is smaller than the phonons', and has harmonic constants of its own. A large share need not shift an element's mean frequency much.

| T (K) | All atoms of S3 | F | Zn | Te | Ce |
| --- | --- | --- | --- | --- | --- |
| 600 | 37% | 37% | 44% | 32% | 37% |

The motion is harmonic, so the peaks are symmetric. These values have no error bar of their own. The potential has no spins, so magnetic order, its heat capacity and its coupling to the lattice are left out. For Zn in S3 44% of the rms force isn't harmonic at 600 K, so that element's motion is rough from there. No separate long-range electric term is added to the phonons, so the splitting of longitudinal from transverse optical modes is missing at Γ and rough near it.

